# Simulated properties of Be3V3Cu2IO12, polymorph S7

The nominal charges in Be3V3Cu2IO12 are Be +2, V +5, Cu +2, I -1 and O -2. A structure search gave the polymorphs and their orderings their names. “The learned potential” is the interatomic potential of that search. Our DFT code, like VASP, is a plane-wave DFT code. r²SCAN+EpsX is a hybrid whose share of exact exchange is set by the crystal's calculated ε∞. These logs supplement a report on the compound, whose other calculations supply the inputs that aren't derived here.

S7, an ordered state, as relaxed in r²SCAN+rVV10 with no U, in fractional coordinates:
P1; a 7.897, b 7.982, c 9.189, α 91.4, β 90.4, γ 91.8
Be 0.252 0.116 0.517
Be 0.717 0.926 0.487
Be 0.991 0.508 0.746
Be 0.583 0.247 0.000
Be 0.407 0.785 0.980
Be 0.007 0.545 0.253
V 0.768 0.614 0.995
V 0.221 0.422 0.993
V 0.496 0.001 0.242
V 0.066 0.757 0.512
V 0.900 0.294 0.489
V 0.482 0.029 0.743
Cu 0.867 0.227 0.842
Cu 0.114 0.799 0.834
Cu 0.279 0.309 0.295
Cu 0.714 0.635 0.333
I 0.995 0.018 0.016
I 0.468 0.504 0.464
O 0.863 0.444 0.357
O 0.120 0.671 0.352
O 0.606 0.144 0.148
O 0.371 0.889 0.129
O 0.787 0.116 0.466
O 0.163 0.943 0.544
O 0.109 0.256 0.477
O 0.853 0.782 0.508
O 0.636 0.136 0.855
O 0.346 0.892 0.840
O 0.860 0.376 0.663
O 0.118 0.631 0.661
O 0.073 0.370 0.856
O 0.910 0.653 0.854
O 0.585 0.920 0.618
O 0.364 0.168 0.659
O 0.388 0.300 0.992
O 0.599 0.733 0.980
O 0.715 0.408 0.988
O 0.276 0.622 0.968
O 0.368 0.115 0.367
O 0.626 0.861 0.331
O 0.870 0.652 0.161
O 0.130 0.417 0.170
Be has 4 O at 1.56–1.68 Å; V has 4 O at 1.66–1.78 Å; Cu has 4 I/O at 1.86–2.60 Å (uncounted ones from 2.23).
By those neighbours, no two Be share an anion; no two V share an anion; the Cu polyhedra share corners with one another and form isolated groups. All the bonds between cations and anions together form a three-dimensional network.

A calculation below may use another cell or other axes, or relax the structure again.

## Magnetism of Be3V3Cu2IO12, polymorph S7

These runs look for the magnetic ground state. They fix a Hubbard U, try several fillings of the open shells, and go on to compare spin orders where there are any to compare.

Starting structure, polymorph S7, as r²SCAN+rVV10 relaxed it
atoms  volume (Å³ an atom)
42     13.779

Our DFT code, linear response in r²SCAN+U, polymorph S7, in a first state, with U in = Cu 4.0 eV, cell repeated 1×1×1
Crystal: 42 atoms, lattice volume = 578.730 Å³
Cu (atom 36 and its equivalents): n₀ = 9.3403, χ₀ = -0.1238 eV⁻¹, χ = -0.0867 eV⁻¹, U = 3.454 eV
Cu (atom 37 and its equivalents): n₀ = 9.3356, χ₀ = -0.1214 eV⁻¹, χ = -0.0859 eV⁻¹, U = 3.401 eV
Cu (atom 38 and its equivalents): n₀ = 9.3618, χ₀ = -0.1512 eV⁻¹, χ = -0.0969 eV⁻¹, U = 3.699 eV
Cu (atom 39 and its equivalents): n₀ = 9.3257, χ₀ = -0.1222 eV⁻¹, χ = -0.0860 eV⁻¹, U = 3.437 eV

Our DFT code, linear response in r²SCAN+U, polymorph S7, in the lowest state of the search below, with U in = Cu 3.5 eV, cell repeated 1×1×1
Crystal: 42 atoms, lattice volume = 578.730 Å³
Cu (atom 36 and its equivalents): n₀ = 9.3447, χ₀ = -0.1263 eV⁻¹, χ = -0.0876 eV⁻¹, U = 3.503 eV
Cu (atom 37 and its equivalents): n₀ = 9.3401, χ₀ = -0.1239 eV⁻¹, χ = -0.0868 eV⁻¹, U = 3.449 eV
Cu (atom 38 and its equivalents): n₀ = 9.3670, χ₀ = -0.1544 eV⁻¹, χ = -0.0978 eV⁻¹, U = 3.743 eV
Cu (atom 39 and its equivalents): n₀ = 9.3306, χ₀ = -0.1254 eV⁻¹, χ = -0.0871 eV⁻¹, U = 3.502 eV

U by element, polymorph S7. The U used comes from the state before the last search, as the mean over that element's sites, and the last column is how far it moves when recalculated in that search's lowest state
element  U used (eV)  from             change (eV)
Cu       3.5          linear response  0.05

Occupation-matrix control in r²SCAN+U, polymorph S7, Cu with 9 electrons: 5 of 5 starts converged, and the lowest 5 end within 1 meV an ion of each other
above lowest (eV an ion)  gap (eV)  moments (μB)
0.0000                    0.73      Cu |m| 0.58 to 0.64 I +0.16,+0.17

Our DFT code, U-ramping in r²SCAN+U, polymorph S7 (some columns)
ramp step   1: up U = 0.0000 eV  F+E_penalty+E_count = -73317.76820654 eV  (n_scf = 28, accepted)
ramp step   2: up U = 0.2500 eV  F+E_penalty+E_count = -73317.59737767 eV  (n_scf = 12, accepted)
ramp step   3: up U = 0.5000 eV  F+E_penalty+E_count = -73317.42833059 eV  (n_scf = 12, accepted)
ramp step   4: up U = 1.0000 eV  F+E_penalty+E_count = -73317.09519136 eV  (n_scf = 13, accepted)
ramp step   5: up U = 1.5000 eV  F+E_penalty+E_count = -73316.76811460 eV  (n_scf = 14, accepted)
ramp step   6: up U = 2.2500 eV  F+E_penalty+E_count = -73316.28774557 eV  (n_scf = 16, accepted)
ramp step   7: up U = 3.0000 eV  F+E_penalty+E_count = -73315.81856117 eV  (n_scf = 16, accepted)
ramp step   8: up U = 3.5000 eV  F+E_penalty+E_count = -73315.51156535 eV  (n_scf = 16, accepted)

The routes to the ground state at that U, polymorph S7. Each is named for its start, which the run is free to leave. The fillings tried have the nominal charge's count of electrons, or one within an electron of it. Where none of them beat the state that the search began with, an element's lowest filling is that state's
route                          E (eV)        gap (eV)  moments (μB)
lowest of all                  -73315.51157  0.737     Cu +0.63,+0.63,+0.58,+0.64 I +0.16,+0.17
each element's lowest filling  -73315.51156  0.738     Cu +0.63,+0.63,+0.58,+0.64 I +0.16,+0.17
Our code's search              -73315.51156  0.737     Cu +0.63,+0.63,+0.58,+0.64 I +0.16,+0.17
U-ramping                      -73315.51157  0.737     Cu +0.63,+0.63,+0.58,+0.64 I +0.16,+0.17

The state that goes on, after relaxation of the cell and atoms in r²SCAN+U+D4, polymorph S7
state      atoms  volume (Å³ an atom)  space group  E (eV)        gap (eV)  moments (μB)
filling 1  42     13.872               P1           -73318.63763  0.743     Cu +0.63,+0.64,+0.58,+0.64 I +0.16,+0.16

The primitive cell to which the supercells and wavevectors below refer, and its spins, polymorph S7
a =   7.9157   0.0058   0.0022  (Å; length 7.916)
b =  -0.2547   8.0073  -0.0051  (Å; length 8.011)
c =  -0.0583  -0.2051   9.1920  (Å; length 9.194)
element  fractional position   moment (μB)
Cu       0.8663 0.2281 0.8428  +0.63
Cu       0.1145 0.7987 0.8338  +0.64
Cu       0.2803 0.3105 0.2949  +0.58
Cu       0.7146 0.6374 0.3349  +0.64

Collinear spin orders in r²SCAN+U, polymorph S7: the lowest 14 of 35, each against parallel spins in its own supercell (rows of the matrix on the primitive cell)
supercell    spins     above parallel (meV a primitive cell)  gap (eV)
100/011/002  udddduuu  -1.478                                 0.76
110/020/001  uudddduu  -1.428                                 0.78
100/020/001  uduududd  -1.351                                 0.76
101/011/002  uuuudddd  -0.918                                 0.78
100/020/001  udddduuu  -0.234                                 0.77
100/010/002  uudddduu  -0.197                                 0.75
100/010/001  uudd      0.120                                  0.76
101/011/002  uudddduu  0.139                                  0.78
101/010/002  udddduuu  1.073                                  0.78
101/011/002  uuuddddu  4.801                                  0.82
110/020/001  uududdud  5.362                                  0.81
100/010/002  udddduuu  5.625                                  0.75
100/010/001  uduu      5.988                                  0.75
100/010/001  uddd      6.068                                  0.75

The order that is called the lowest from here on, polymorph S7
udddduuu in 100/011/002

Heisenberg fit, E = −Σ J s·s′ over pairs of unit spins within 7.0 Å, polymorph S7: 35 orders, rms energy 8.067 meV, rms miss of an order that is left out 0.529 meV
pair   distance (Å)  pairs a cell  J (meV)  error (meV)
Cu–Cu  4.01–4.01     1             3.329    0.086
Cu–Cu  4.27–4.27     1             3.382    0.090
Cu–Cu  4.92–4.92     1             -0.377   0.091
Cu–Cu  5.27–5.29     2             0.329    0.060
Cu–Cu  5.66–5.68     2             -0.040   0.056
Cu–Cu  5.75–5.75     1             -0.218   0.085
Cu–Cu  5.90–5.94     2             -0.032   0.054
Cu–Cu  6.00–6.00     1             -0.023   0.080
Cu–Cu  6.06–6.06     1             -0.001   0.080
Cu–Cu  6.29–6.29     1             -0.126   0.079
Cu–Cu  6.41–6.41     1             0.050    0.072
Cu–Cu  6.50–6.50     1             -0.042   0.073
Cu–Cu  6.61–6.65     2             -0.007   0.052
Cu–Cu  6.71–6.76     2             -0.022   0.048
Cu–Cu  6.77–6.78     2             0.005    0.053
Cu–Cu  6.88–6.92     2             0.029    0.050

Our DFT code, HSE06, polymorph S7, the lowest order, run in supercell 100/011/002
Crystal: 84 atoms, lattice volume = 1165.238 Å³
Magnetization: 0.0000 μB (344.0000 up, 344.0000 down)
Absolute magnetization: 8.7894 μB (∫|ρ↑−ρ↓|, with the PAW one-centre terms)
E sigma→0 (E₀):  -146388.365524 eV

Our DFT code, HSE06, polymorph S7, a rival (uuuu in 100/010/001), run in supercell 100/011/002
Crystal: 84 atoms, lattice volume = 1165.238 Å³
Magnetization: 8.0000 μB (348.0000 up, 340.0000 down)
Absolute magnetization: 8.8399 μB (∫|ρ↑−ρ↓|, with the PAW one-centre terms)
E sigma→0 (E₀):  -146388.363237 eV

Classical Monte Carlo on the fitted couplings, without anisotropy, polymorph S7. The order parameter m is the root of the spins' share in their strongest wavevector, and the other columns are the largest cell's. χ is from the net moment's mean square with nothing subtracted, so in a cell with a net moment it grows with the cell
T (K)  m, 256 spins  m, 1152 spins  m, 3200 spins  C (k_B a spin)  χ (μB/T a spin)  net moment / saturation  wavevector
0.64   0.809         0.809          0.862          1.12            0.0374           0.008                    0 0.5 0
0.85   0.785         0.657          0.786          1.17            0.0375           0.010                    0 0.5 0
1.13   0.608         0.585          0.740          1.02            0.0371           0.011                    0 0.5 0
1.5    0.573         0.534          0.628          1.20            0.0399           0.013                    0 0.5 0
1.99   0.585         0.379          0.390          1.64            0.0407           0.016                    0 0.5 0.125
2.46   0.447         0.287          0.222          1.17            0.0449           0.018                    0 0.5 0.125
3.26   0.322         0.184          0.117          0.95            0.0412           0.020                    0 0.5 0.125
4.33   0.280         0.151          0.099          0.78            0.0335           0.021                    0.1 0.5 0.125

Peaks in that Monte Carlo, polymorph S7
spins  peak of m's variance (K)  maximum of smoothed C (K)  its height (k_B a spin)
256    0.74                      1.99                       1.29
1152   1.0                       2.29                       1.39
3200   2.03                      2                          1.49
peak of m's variance for 8 sets of couplings drawn from the fit's errors, each cooled through half as many temperatures, 256 spins (K): 3.29, 1.35, 2.79, 2.31, 1.75, 2.61, 2.53, 3.62
their standard deviation (K): 0.75
m at the lowest temperature (0.339 K), from the smallest cell to the largest: 0.921, 0.920, 0.883
the largest cell's strongest wavevector at the 27 temperatures below the peak: 0 0.5 0 at 25; 0 0.5 0.125 at 2
its highest m there: 0.901

The lowest order after its own relaxation in r²SCAN+U+D4, polymorph S7. A supercell has its own k-mesh, so this energy doesn't compare with the primitive cell's
state         atoms  volume (Å³ an atom)  space group  E (eV)         gap (eV)  moments (μB)
lowest order  84     13.872               P1           -146637.27936  0.759     Cu +0.63,-0.64,-0.58,-0.64,-0.63,+0.64,+0.58,+0.64 I -0.16,-0.16,+0.16,+0.16



Our DFT code, the lowest of the runs with spin–orbit coupling, polymorph S7. Fully relativistic potentials give this energy a zero of its own.
r²SCAN+U gives a shell that isn't half full too little orbital moment, in an f shell by several times, so its orbital and total moments here are unreliable
Magnetization: |M| = 0.0000 μB,  M = (-0.0000, -0.0000, -0.0000) μB
E sigma→0 (E₀):  -146557.574211 eV
--- Hubbard shell moments (per corrected site; Tr N in electrons; μ in μ_B) ---
  shell 0 (Cu): Tr N=9.3507  μ_S=(-0.2331, +0.0240, +0.5267)  μ_L=(-0.0153, +0.0181, +0.0504)  μ=(-0.2484, +0.0421, +0.5771)
  shell 1 (Cu): Tr N=9.3461  μ_S=(+0.2336, -0.0200, -0.5350)  μ_L=(+0.0013, +0.0011, -0.0442)  μ=(+0.2350, -0.0190, -0.5792)
  shell 2 (Cu): Tr N=9.3785  μ_S=(+0.2219, -0.0185, -0.4966)  μ_L=(+0.0212, -0.0136, -0.0465)  μ=(+0.2431, -0.0321, -0.5431)
  shell 3 (Cu): Tr N=9.3358  μ_S=(+0.2361, -0.0241, -0.5416)  μ_L=(+0.0120, +0.0010, -0.0498)  μ=(+0.2481, -0.0231, -0.5914)
  shell 4 (Cu): Tr N=9.3507  μ_S=(+0.2331, -0.0240, -0.5267)  μ_L=(+0.0153, -0.0181, -0.0504)  μ=(+0.2484, -0.0421, -0.5771)
  (the other shells' lines are left out)

Our DFT code, high-frequency dielectric tensor by linear response in HSE06, polymorph S7, and the hybrid's share of exact exchange
  3.814    0.098    0.089
  0.098    3.872    0.003
  0.089    0.003    3.655
3 / trace = 3 / 11.340 = 0.265
Our DFT code warned that the k-mesh looks too coarse for this response.

On the structure relaxed in r2SCAN+EpsX+D4, polymorph S7 (84 atoms, P1, 13.689 Å³ an atom). The gaps are between the points of a coarse k-mesh, and so are upper limits
method and order                E (eV)         gap (eV)  net moment (μB)  moments (μB)
r2SCAN+EpsX+D4, lowest order    -146578.62731  3.275     0.0              Cu +0.76,-0.76,-0.74,-0.77,-0.76,+0.76,+0.74,+0.77 I -0.11,-0.10,+0.11,+0.10
r2SCAN+EpsX+D4, parallel spins  -146578.62591  3.259     8.0              Cu +0.76,+0.76,+0.74,+0.77,+0.76,+0.76,+0.74,+0.77 I +0.11,+0.10,+0.11,+0.10
HSE06+D4, lowest order          -146401.86164  1.875     0.0              Cu +0.69,-0.70,-0.66,-0.71,-0.69,+0.70,+0.66,+0.71 I -0.14,-0.13,+0.14,+0.13

The lowest order's own cell after that relaxation, and its moments over 0.3 μB, polymorph S7
a =   7.8749   0.0006   0.0075  (Å; length 7.875)
b =  -0.3103   7.8037   9.1342  (Å; length 12.018)
c =   0.2071  -8.1902   9.1245  (Å; length 12.263)
element  fractional position   moment (μB)
Cu       0.8646 0.5363 0.3087  +0.76
Cu       0.1162 0.8165 0.0181  -0.76
Cu       0.2786 0.3021 0.9933  -0.73
Cu       0.7150 0.4889 0.8485  -0.77
Cu       0.8646 0.0363 0.8087  -0.76
Cu       0.1162 0.3165 0.5181  +0.76
Cu       0.2786 0.8021 0.4933  +0.73
Cu       0.7150 0.9889 0.3485  +0.77

### Limits

An order is the lowest only among the collinear ones that were tried, and on the one state of the open shells that they started from. Any temperature is for classical spins with fitted couplings. For an open f shell that isn't half filled, those leave out the shell's large anisotropy, and the temperature is no prediction.

## Charges and bonding of Be3V3Cu2IO12 in polymorph S7

It is one ordered structure, in space group P1.

Bader's analysis divides space at the surfaces across which the electron density has no gradient, so that each nucleus has a basin. The basins were found in the density of all electrons, rebuilt from the projector-augmented waves, with the weights of Yu and Trinkle in critic2. The smooth valence density was then added up in them, since a grid can't resolve the cusps at the nuclei.

The cell has 42 atoms, and these vectors in Å, which fix the axes x, y and z and all fractional coordinates: a₁ = (7.8969, 0.0043, -0.0032); a₂ = (-0.2556, 7.9783, -0.0147); a₃ = (-0.0644, -0.2155, 9.1860). The density is that of r²SCAN+rVV10 in VASP at 600 eV, on a 2×2×2 mesh of k-points, and is tabulated on a grid of 120×120×144 points. A Hubbard U − J of 3.4 eV on the d shell of Cu is added, as calculated in VASP for this composition, chosen within the range tried to match HSE06's moment, and the structure is kept as it was relaxed, without a U and with the relaxation's own spins. The spins are in the lowest collinear order that was found for a cell of 42 atoms, with all parallel.

```
       N       E                     dE             d eps       ncg     rms          rms(c)
DAV:   1     0.100839543327E+05    0.10084E+05   -0.14511E+05  7200   0.254E+03
DAV:   2     0.233619083723E+04   -0.77478E+04   -0.73014E+04  8100   0.119E+03
DAV:   3     0.119520548379E+03   -0.22167E+04   -0.20562E+04 11880   0.832E+02
DAV:   4    -0.493448711146E+03   -0.61297E+03   -0.55641E+03 12984   0.569E+02
DAV:   5    -0.628782247723E+03   -0.13533E+03   -0.13010E+03 13048   0.345E+02
DAV:   6    -0.649060794669E+03   -0.20279E+02   -0.20007E+02 13040   0.138E+02    0.677E+01
DAV:   7    -0.447470733873E+03    0.20159E+03   -0.12015E+02 11760   0.167E+02    0.380E+01
DAV:   8    -0.448768249241E+03   -0.12975E+01   -0.17411E+02 12616   0.124E+02    0.461E+01
DAV:   9    -0.437772589978E+03    0.10996E+02   -0.36118E+01 12640   0.861E+01    0.314E+01
DAV:  10    -0.437286657420E+03    0.48593E+00   -0.40813E+00 12832   0.151E+01    0.305E+01
DAV:  11    -0.437087761718E+03    0.19890E+00   -0.15471E+00 12432   0.124E+01    0.238E+01
DAV:  12    -0.441768061163E+03   -0.46803E+01   -0.27112E+01 12104   0.550E+01    0.293E+01
DAV:  13    -0.436677764438E+03    0.50903E+01   -0.10544E+01 12632   0.282E+01    0.150E+01
DAV:  14    -0.436426818633E+03    0.25095E+00   -0.21705E+00 12896   0.111E+01    0.923E+00
DAV:  15    -0.436359732013E+03    0.67087E-01   -0.35445E-01 12496   0.572E+00    0.755E+00
DAV:  16    -0.436389581814E+03   -0.29850E-01   -0.11597E-01 11936   0.498E+00    0.601E+00
DAV:  17    -0.436187904154E+03    0.20168E+00   -0.12789E+00 12080   0.826E+00    0.630E-01
DAV:  18    -0.436197064971E+03   -0.91608E-02   -0.11728E-01 13032   0.391E+00    0.872E-01
DAV:  19    -0.436197028326E+03    0.36645E-04   -0.89845E-03 12984   0.105E+00    0.699E-01
DAV:  20    -0.436195025084E+03    0.20032E-02   -0.61071E-03 12488   0.751E-01    0.358E-01
DAV:  21    -0.436195413982E+03   -0.38890E-03   -0.10591E-03 10952   0.854E-01    0.331E-01
DAV:  22    -0.436194927701E+03    0.48628E-03   -0.10686E-03 12416   0.415E-01    0.130E-01
DAV:  23    -0.436194880829E+03    0.46872E-04   -0.96804E-04 11624   0.417E-01    0.391E-02
DAV:  24    -0.436194900617E+03   -0.19788E-04   -0.16132E-04  9224   0.223E-01    0.461E-02
DAV:  25    -0.436194914707E+03   -0.14090E-04   -0.12169E-05  4832   0.109E-01    0.306E-02
DAV:  26    -0.436194948500E+03   -0.33793E-04   -0.74254E-05  6584   0.222E-01    0.204E-02
DAV:  27    -0.436194958724E+03   -0.10224E-04   -0.10977E-04  8160   0.929E-02
   1 F= -.43619496E+03 E0= -.43619496E+03  d E =-.686138E-20  mag=     4.0000
```

This is critic2's table, with the atoms in order of atomic number. Volumes are in bohr³, each of 0.14818 Å³. The last column has the valence electrons in each basin, and the columns cp, ncp and mult, which label the sites, aren't used. Nor are Pop and Lap, the sums of the whole density and its Laplacian, which the cusps spoil.

```
* Integrated atomic properties
# Integrable properties 1 to 4
# Id   cp   ncp   Name  Z   mult     Volume            Pop             Lap          electrons
  1    1    1      Be   4   --   9.43013772E+00  2.23919105E+00  3.08708442E-02  2.56413651E-01
  2    2    2      Be   4   --   9.48817716E+00  2.25040480E+00  1.66004575E-02  2.56370092E-01
  3    3    3      Be   4   --   9.53357892E+00  2.24695511E+00  1.71570000E-02  2.61205737E-01
  4    4    4      Be   4   --   9.62147409E+00  2.24028412E+00  2.52077945E-02  2.55379963E-01
  5    5    5      Be   4   --   9.45543891E+00  2.24282127E+00  1.41898368E-02  2.56731671E-01
  6    6    6      Be   4   --   9.49498717E+00  2.24036575E+00  1.70144200E-02  2.59081145E-01
  7    7    7      O    8   --   1.00731282E+02  9.17032300E+00 -1.99852266E-01  7.20583019E+00
  8    8    8      O    8   --   1.14375451E+02  9.09528382E+00 -6.17491665E-02  7.14197648E+00
  9    9    9      O    8   --   1.15952711E+02  9.11788420E+00 -3.89909409E-02  7.11935995E+00
  10   10   10     O    8   --   1.13083483E+02  9.03145600E+00  6.42082643E-03  7.07716128E+00
  11   11   11     O    8   --   1.22255507E+02  9.11359938E+00 -2.21781850E-02  7.11414778E+00
  12   12   12     O    8   --   1.16781506E+02  9.13373708E+00  1.08755665E-01  7.15680734E+00
  13   13   13     O    8   --   1.05412161E+02  9.15056344E+00 -4.68703408E-01  7.16069424E+00
  14   14   14     O    8   --   1.09355995E+02  9.20297569E+00 -9.81175490E-01  7.19008201E+00
  15   15   15     O    8   --   1.03162417E+02  9.21754034E+00 -2.59073834E-01  7.22277748E+00
  16   16   16     O    8   --   1.02144196E+02  9.24040016E+00 -1.39430367E-01  7.23126140E+00
  17   17   17     O    8   --   1.09930296E+02  9.21062605E+00 -1.20670979E-01  7.21757445E+00
  18   18   18     O    8   --   1.05104225E+02  9.24132087E+00 -1.31385111E-01  7.24731632E+00
  19   19   19     O    8   --   9.79866513E+01  9.16450040E+00 -9.58192607E-02  7.19323661E+00
  20   20   20     O    8   --   1.02658397E+02  9.21644952E+00 -2.54593358E-03  7.20966374E+00
  21   21   21     O    8   --   1.22434566E+02  9.10309093E+00  3.57129115E-02  7.09460451E+00
  22   22   22     O    8   --   1.18211031E+02  9.10992737E+00  1.08509401E-02  7.09374343E+00
  23   23   23     O    8   --   1.16417667E+02  9.11830650E+00  1.24767615E-03  7.12234893E+00
  24   24   24     O    8   --   1.26007401E+02  9.24534485E+00 -7.40526473E-03  7.13123979E+00
  25   25   25     O    8   --   1.12639840E+02  9.18981864E+00 -3.89181721E-01  7.15913079E+00
  26   26   26     O    8   --   1.09807977E+02  9.08470267E+00 -2.71500000E-02  7.10904211E+00
  27   27   27     O    8   --   1.00712242E+02  9.23494774E+00 -4.72246973E-02  7.21340726E+00
  28   28   28     O    8   --   1.01041144E+02  9.18815162E+00 -1.28941075E-01  7.20079500E+00
  29   29   29     O    8   --   9.89864143E+01  9.19650407E+00 -5.19435803E-02  7.20313395E+00
  30   30   30     O    8   --   1.00459365E+02  9.22331708E+00 -4.96470824E-02  7.24254141E+00
  31   31   31     V    23  --   5.23208023E+01  2.06233789E+01  4.72068585E-01  1.07343773E+01
  32   32   32     V    23  --   5.23946479E+01  1.99785349E+01  7.80296231E-02  1.07362374E+01
  33   33   33     V    23  --   5.20098749E+01  2.05261966E+01  7.88916862E-03  1.07390819E+01
  34   34   34     V    23  --   5.15683109E+01  2.26141090E+01  1.18914977E+00  1.07456882E+01
  35   35   35     V    23  --   5.28282231E+01  2.03953167E+01  4.95069962E-01  1.07322434E+01
  36   36   36     V    23  --   5.18202968E+01  2.04123281E+01  2.87538508E-02  1.07362760E+01
  37   37   37     Cu   29  --   8.31676434E+01  2.86324918E+01  3.64546087E-01  1.78627150E+01
  38   38   38     Cu   29  --   7.75079189E+01  2.77927874E+01  5.53381861E-02  1.78585460E+01
  39   39   39     Cu   29  --   8.39270167E+01  2.66258945E+01 -1.04390100E-02  1.79089668E+01
  40   40   40     Cu   29  --   7.72687517E+01  2.73069099E+01  1.54473454E-01  1.78675523E+01
  41   41   41     I    53  --   2.88273062E+02  5.14953463E+01  2.06884290E-02  7.25829133E+00
  42   42   42     I    53  --   2.99701122E+02  5.15802285E+01  8.34718824E-02  7.21696384E+00
------------------------------------------------------------------------------------------------
  Sum                            3.90546339E+03  5.71444316E+02 -2.48772253E-11  3.23999998E+02
```

critic2 took 9.8 s, reading the grids included, with 16 threads (AMD EPYC).

The basins hold 324.000 of the cell's 324 valence electrons, and fill 578.73 of its 578.73 Å³. An atom's charge is the valence count that the calculation gives it, less the electrons N in its basin. Its radius is that of a sphere of the basin's volume.

The moments are sums of VASP's spin density in soft-edged spheres round the atoms, as large as can be without overlapping (radii Cu 0.84 Å, I 1.14 Å). They miss the spin between the spheres, so they can lie below VASP's projected moments.

| Site | Atoms | Fractional position | Valence | N | Charge (e) | Volume (Å³) | Radius (Å) | Moment in a sphere (μB) |
| --- | --- | --- | --- | --- | --- | --- | --- | --- |
| Be1 | 1 | 0.252 0.116 0.517 | 2 | 0.256 | +1.744 | 1.40 | 0.69 | 0.00 |
| Be2 | 1 | 0.717 0.926 0.487 | 2 | 0.256 | +1.744 | 1.41 | 0.69 | 0.00 |
| Be3 | 1 | 0.991 0.508 0.746 | 2 | 0.261 | +1.739 | 1.41 | 0.70 | 0.00 |
| Be4 | 1 | 0.583 0.247 0.000 | 2 | 0.255 | +1.745 | 1.43 | 0.70 | 0.00 |
| Be5 | 1 | 0.407 0.785 0.980 | 2 | 0.257 | +1.743 | 1.40 | 0.69 | 0.00 |
| Be6 | 1 | 0.007 0.545 0.253 | 2 | 0.259 | +1.741 | 1.41 | 0.70 | 0.00 |
| V1 | 1 | 0.768 0.614 0.995 | 13 | 10.734 | +2.266 | 7.75 | 1.23 | +0.01 |
| V2 | 1 | 0.221 0.422 0.993 | 13 | 10.736 | +2.264 | 7.76 | 1.23 | +0.01 |
| V3 | 1 | 0.496 0.001 0.242 | 13 | 10.739 | +2.261 | 7.71 | 1.23 | +0.01 |
| V4 | 1 | 0.066 0.757 0.512 | 13 | 10.746 | +2.254 | 7.64 | 1.22 | 0.00 |
| V5 | 1 | 0.900 0.294 0.489 | 13 | 10.732 | +2.268 | 7.83 | 1.23 | +0.01 |
| V6 | 1 | 0.482 0.029 0.743 | 13 | 10.736 | +2.264 | 7.68 | 1.22 | +0.01 |
| Cu1 | 1 | 0.867 0.227 0.842 | 19 | 17.863 | +1.137 | 12.32 | 1.43 | +0.69 |
| Cu2 | 1 | 0.114 0.799 0.834 | 19 | 17.858 | +1.142 | 11.49 | 1.40 | +0.69 |
| Cu3 | 1 | 0.279 0.309 0.295 | 19 | 17.909 | +1.091 | 12.44 | 1.44 | +0.66 |
| Cu4 | 1 | 0.714 0.635 0.333 | 19 | 17.868 | +1.132 | 11.45 | 1.40 | +0.70 |
| I1 | 1 | 0.995 0.018 0.016 | 7 | 7.258 | -0.258 | 42.72 | 2.17 | +0.12 |
| I2 | 1 | 0.468 0.504 0.464 | 7 | 7.217 | -0.217 | 44.41 | 2.20 | +0.13 |
| O1 | 1 | 0.863 0.444 0.357 | 6 | 7.206 | -1.206 | 14.93 | 1.53 | +0.05 |
| O2 | 1 | 0.120 0.671 0.352 | 6 | 7.142 | -1.142 | 16.95 | 1.59 | 0.00 |
| O3 | 1 | 0.606 0.144 0.148 | 6 | 7.119 | -1.119 | 17.18 | 1.60 | +0.01 |
| O4 | 1 | 0.371 0.889 0.129 | 6 | 7.077 | -1.077 | 16.76 | 1.59 | +0.01 |
| O5 | 1 | 0.787 0.116 0.466 | 6 | 7.114 | -1.114 | 18.12 | 1.63 | +0.01 |
| O6 | 1 | 0.163 0.943 0.544 | 6 | 7.157 | -1.157 | 17.31 | 1.60 | 0.00 |
| O7 | 1 | 0.109 0.256 0.477 | 6 | 7.161 | -1.161 | 15.62 | 1.55 | +0.02 |
| O8 | 1 | 0.853 0.782 0.508 | 6 | 7.190 | -1.190 | 16.20 | 1.57 | +0.01 |
| O9 | 1 | 0.636 0.136 0.855 | 6 | 7.223 | -1.223 | 15.29 | 1.54 | +0.05 |
| O10 | 1 | 0.346 0.892 0.840 | 6 | 7.231 | -1.231 | 15.14 | 1.53 | +0.04 |
| O11 | 1 | 0.860 0.376 0.663 | 6 | 7.218 | -1.218 | 16.29 | 1.57 | +0.03 |
| O12 | 1 | 0.118 0.631 0.661 | 6 | 7.247 | -1.247 | 15.57 | 1.55 | +0.04 |
| O13 | 1 | 0.073 0.370 0.856 | 6 | 7.193 | -1.193 | 14.52 | 1.51 | +0.05 |
| O14 | 1 | 0.910 0.653 0.854 | 6 | 7.210 | -1.210 | 15.21 | 1.54 | +0.05 |
| O15 | 1 | 0.585 0.920 0.618 | 6 | 7.095 | -1.095 | 18.14 | 1.63 | +0.01 |
| O16 | 1 | 0.364 0.168 0.659 | 6 | 7.094 | -1.094 | 17.52 | 1.61 | +0.01 |
| O17 | 1 | 0.388 0.300 0.992 | 6 | 7.122 | -1.122 | 17.25 | 1.60 | +0.01 |
| O18 | 1 | 0.599 0.733 0.980 | 6 | 7.131 | -1.131 | 18.67 | 1.65 | 0.00 |
| O19 | 1 | 0.715 0.408 0.988 | 6 | 7.159 | -1.159 | 16.69 | 1.59 | +0.01 |
| O20 | 1 | 0.276 0.622 0.968 | 6 | 7.109 | -1.109 | 16.27 | 1.57 | 0.00 |
| O21 | 1 | 0.368 0.115 0.367 | 6 | 7.213 | -1.213 | 14.92 | 1.53 | +0.06 |
| O22 | 1 | 0.626 0.861 0.331 | 6 | 7.201 | -1.201 | 14.97 | 1.53 | +0.05 |
| O23 | 1 | 0.870 0.652 0.161 | 6 | 7.203 | -1.203 | 14.67 | 1.52 | +0.03 |
| O24 | 1 | 0.130 0.417 0.170 | 6 | 7.242 | -1.242 | 14.89 | 1.53 | +0.03 |

For an error bar the charges were found again in r²SCAN+U with lighter settings: 500 eV, a 2×2×1 mesh, a grid of 96×96×120 points and no rVV10.

```
* Integrated atomic properties
# Integrable properties 1 to 4
# Id   cp   ncp   Name  Z   mult     Volume            Pop             Lap          electrons
  1    1    1      Be   4   --   9.57027409E+00  2.24971685E+00 -2.50601841E-02  2.59878556E-01
  2    2    2      Be   4   --   9.61181302E+00  2.24388515E+00  3.75182806E-02  2.59503078E-01
  3    3    3      Be   4   --   9.64520077E+00  2.24705239E+00  3.18716261E-02  2.64193352E-01
  4    4    4      Be   4   --   9.76488940E+00  2.24760304E+00  5.90583553E-02  2.58764082E-01
  5    5    5      Be   4   --   9.59336355E+00  2.24000703E+00  3.88117573E-02  2.60220348E-01
  6    6    6      Be   4   --   9.58745720E+00  2.23899732E+00  2.67621233E-02  2.61844991E-01
  7    7    7      O    8   --   1.00530999E+02  9.20521424E+00 -7.84359283E-02  7.20011987E+00
  8    8    8      O    8   --   1.14346209E+02  9.05488271E+00 -2.28118912E-02  7.13576040E+00
  9    9    9      O    8   --   1.16133036E+02  9.13669275E+00  2.35037155E-03  7.11467856E+00
  10   10   10     O    8   --   1.13044807E+02  8.98051471E+00 -7.47678064E-02  7.07167499E+00
  11   11   11     O    8   --   1.21874790E+02  9.10846501E+00 -1.57039043E-01  7.10759266E+00
  12   12   12     O    8   --   1.16313324E+02  9.05701550E+00 -6.64360511E-02  7.15036943E+00
  13   13   13     O    8   --   1.05194650E+02  9.06150516E+00 -5.12652364E-02  7.15579829E+00
  14   14   14     O    8   --   1.09106669E+02  9.45175418E+00  1.04023219E-01  7.18555360E+00
  15   15   15     O    8   --   1.03041455E+02  9.25781080E+00  5.65709760E-01  7.21735705E+00
  16   16   16     O    8   --   1.02043944E+02  9.21851593E+00  3.48293535E-01  7.22582661E+00
  17   17   17     O    8   --   1.10232065E+02  9.15083797E+00 -9.30285983E-02  7.21358292E+00
  18   18   18     O    8   --   1.05237284E+02  9.14432823E+00 -4.77221195E-02  7.24332777E+00
  19   19   19     O    8   --   9.77240584E+01  9.15816161E+00 -1.70643897E-01  7.18657063E+00
  20   20   20     O    8   --   1.02674946E+02  9.10996488E+00  8.00830109E-02  7.20368275E+00
  21   21   21     O    8   --   1.22680233E+02  9.12311681E+00  8.68432673E-02  7.08943714E+00
  22   22   22     O    8   --   1.18225089E+02  9.34256413E+00 -2.71851336E-02  7.08784178E+00
  23   23   23     O    8   --   1.16240274E+02  9.19329166E+00 -9.71803980E-02  7.11670969E+00
  24   24   24     O    8   --   1.25500470E+02  9.02816794E+00  2.68949673E-02  7.12472648E+00
  25   25   25     O    8   --   1.12280273E+02  9.09768307E+00  9.31776080E-02  7.15383888E+00
  26   26   26     O    8   --   1.09471293E+02  9.04650098E+00 -1.78339758E-01  7.10360516E+00
  27   27   27     O    8   --   1.00906594E+02  9.28629897E+00 -6.80123635E-02  7.20800950E+00
  28   28   28     O    8   --   1.00985159E+02  9.17490466E+00  1.22604673E-01  7.19569537E+00
  29   29   29     O    8   --   9.92053858E+01  9.09300803E+00 -1.08380242E-02  7.19930358E+00
  30   30   30     O    8   --   1.00615548E+02  9.18813959E+00  3.41531232E-02  7.23745070E+00
  31   31   31     V    23  --   5.26849994E+01  2.02972691E+01 -1.65085855E-01  1.07519903E+01
  32   32   32     V    23  --   5.27641999E+01  1.98373517E+01  2.06916653E-02  1.07535349E+01
  33   33   33     V    23  --   5.23561112E+01  2.07464876E+01  4.71111198E-02  1.07563794E+01
  34   34   34     V    23  --   5.20039310E+01  1.94477905E+01 -3.66787698E-02  1.07633995E+01
  35   35   35     V    23  --   5.31639196E+01  1.96179718E+01  5.78035581E-02  1.07491420E+01
  36   36   36     V    23  --   5.22486834E+01  2.07631596E+01  5.39254231E-02  1.07535778E+01
  37   37   37     Cu   29  --   8.30713466E+01  3.10993338E+01 -3.43439493E-01  1.78629412E+01
  38   38   38     Cu   29  --   7.75925389E+01  2.80918783E+01 -2.10122009E-01  1.78590506E+01
  39   39   39     Cu   29  --   8.41055312E+01  2.65419818E+01  5.50833030E-02  1.79106741E+01
  40   40   40     Cu   29  --   7.73385373E+01  2.69637869E+01 -8.04682595E-02  1.78676467E+01
  41   41   41     I    53  --   2.87701945E+02  5.07733795E+01 -2.54045172E-02  7.26056189E+00
  42   42   42     I    53  --   2.99050093E+02  5.10497934E+01  1.37194590E-01  7.21817035E+00
------------------------------------------------------------------------------------------------
  Sum                            3.90546339E+03  5.68366785E+02 -1.33160982E-11  3.23999987E+02
```

critic2 took 4.0 s, reading the grids included, with 16 threads (AMD EPYC).

Then they were found with those settings in the hybrid HSE06, with no U.

```
       N       E                     dE             d eps       ncg     rms          rms(c)
DAV:   1    -0.374777577251E+03   -0.37478E+03   -0.68865E+00  5296   0.361E+01    0.389E+00
DAV:   2    -0.374519998233E+03    0.25758E+00   -0.71934E-01  4932   0.151E+01    0.202E+00
DAV:   3    -0.374501677797E+03    0.18320E-01   -0.49449E-01  5472   0.775E+00    0.180E+00
DAV:   4    -0.374514860477E+03   -0.13183E-01   -0.68379E-02  5076   0.285E+00    0.149E+00
DAV:   5    -0.374507625064E+03    0.72354E-02   -0.29351E-02  4932   0.198E+00    0.918E-01
DAV:   6    -0.374508942687E+03   -0.13176E-02   -0.36827E-03  2432   0.104E+00    0.662E-01
DAV:   7    -0.374508810000E+03    0.13269E-03   -0.27005E-03  2244   0.688E-01    0.483E-01
DAV:   8    -0.374508769369E+03    0.40631E-04   -0.23905E-03  2176   0.476E-01    0.354E-01
DAV:   9    -0.374508744138E+03    0.25231E-04   -0.11528E-03  1948   0.430E-01    0.267E-01
DAV:  10    -0.374508713677E+03    0.30461E-04   -0.54695E-04  1824   0.388E-01    0.201E-01
DAV:  11    -0.374508723549E+03   -0.98713E-05   -0.64653E-04  1824   0.287E-01    0.153E-01
DAV:  12    -0.374508729023E+03   -0.54748E-05   -0.40893E-04  1800   0.445E-01    0.115E-01
DAV:  13    -0.374508753284E+03   -0.24260E-04   -0.38132E-04  1752   0.235E-01    0.870E-02
DAV:  14    -0.374508779912E+03   -0.26628E-04   -0.30810E-04  1720   0.350E-01
   1 F= -.37450878E+03 E0= -.37450878E+03  d E =-.973248E-63  mag=     4.0000
```

```
* Integrated atomic properties
# Integrable properties 1 to 4
# Id   cp   ncp   Name  Z   mult     Volume            Pop             Lap          electrons
  1    1    1      Be   4   --   9.71012560E+00  2.25843128E+00 -2.72524059E-02  2.68295772E-01
  2    2    2      Be   4   --   9.75788773E+00  2.25282077E+00  3.77913165E-02  2.68143091E-01
  3    3    3      Be   4   --   9.79550774E+00  2.25631894E+00  3.37937450E-02  2.73144987E-01
  4    4    4      Be   4   --   9.91292061E+00  2.25643758E+00  5.86089393E-02  2.67310859E-01
  5    5    5      Be   4   --   9.73604719E+00  2.24883712E+00  3.94734694E-02  2.68768345E-01
  6    6    6      Be   4   --   9.73483068E+00  2.24817861E+00  2.63025938E-02  2.70716150E-01
  7    7    7      O    8   --   1.00649106E+02  9.22320815E+00 -7.60717321E-02  7.21772311E+00
  8    8    8      O    8   --   1.14606939E+02  9.07173351E+00 -1.83175222E-02  7.15204894E+00
  9    9    9      O    8   --   1.16309929E+02  9.15208635E+00  2.07717106E-02  7.12967733E+00
  10   10   10     O    8   --   1.13241144E+02  8.99516068E+00 -7.83539756E-02  7.08586417E+00
  11   11   11     O    8   --   1.21999851E+02  9.12311759E+00 -1.44899137E-01  7.12136241E+00
  12   12   12     O    8   --   1.16395604E+02  9.07290996E+00 -6.84230988E-02  7.16560949E+00
  13   13   13     O    8   --   1.05297803E+02  9.07786006E+00 -4.33318272E-02  7.17172417E+00
  14   14   14     O    8   --   1.09207854E+02  9.46916077E+00  8.11641196E-02  7.20267371E+00
  15   15   15     O    8   --   1.03039099E+02  9.27573348E+00  5.61740773E-01  7.23502892E+00
  16   16   16     O    8   --   1.02055403E+02  9.23671315E+00  3.53208512E-01  7.24375851E+00
  17   17   17     O    8   --   1.10304167E+02  9.16798105E+00 -8.22266025E-02  7.23025528E+00
  18   18   18     O    8   --   1.05363169E+02  9.16258247E+00 -4.59684055E-02  7.26117235E+00
  19   19   19     O    8   --   9.78070077E+01  9.17593270E+00 -1.83315910E-01  7.20385578E+00
  20   20   20     O    8   --   1.02742666E+02  9.12709004E+00  8.39636312E-02  7.22034060E+00
  21   21   21     O    8   --   1.22893387E+02  9.13775094E+00  8.70721734E-02  7.10367961E+00
  22   22   22     O    8   --   1.18440569E+02  9.35728064E+00 -2.62142102E-02  7.10223253E+00
  23   23   23     O    8   --   1.16280295E+02  9.20824002E+00 -9.72691863E-02  7.13085928E+00
  24   24   24     O    8   --   1.25634773E+02  9.04282727E+00  2.58266455E-02  7.13863946E+00
  25   25   25     O    8   --   1.12365015E+02  9.11274064E+00  1.03402620E-01  7.16854456E+00
  26   26   26     O    8   --   1.09569685E+02  9.06117978E+00 -1.71510050E-01  7.11779593E+00
  27   27   27     O    8   --   1.00919563E+02  9.30252478E+00 -6.59644349E-02  7.22406552E+00
  28   28   28     O    8   --   1.01056553E+02  9.19305555E+00  1.21987421E-01  7.21356782E+00
  29   29   29     O    8   --   9.92983586E+01  9.11035455E+00 -7.04167049E-03  7.21618065E+00
  30   30   30     O    8   --   1.00651245E+02  9.20366927E+00  4.04326119E-02  7.25257945E+00
  31   31   31     V    23  --   5.22462747E+01  2.02304795E+01 -1.75987758E-01  1.06871173E+01
  32   32   32     V    23  --   5.23141593E+01  1.97700849E+01  1.64716390E-02  1.06882920E+01
  33   33   33     V    23  --   5.19461976E+01  2.06808122E+01  4.67692069E-02  1.06925883E+01
  34   34   34     V    23  --   5.15833924E+01  1.93826053E+01 -1.94536527E-02  1.06999003E+01
  35   35   35     V    23  --   5.27145266E+01  1.95509706E+01  4.64318644E-02  1.06841551E+01
  36   36   36     V    23  --   5.18446639E+01  2.06975655E+01  5.15869705E-02  1.06898254E+01
  37   37   37     Cu   29  --   8.33707418E+01  3.10935829E+01 -3.43818564E-01  1.78568553E+01
  38   38   38     Cu   29  --   7.77644558E+01  2.80844698E+01 -2.10589730E-01  1.78512281E+01
  39   39   39     Cu   29  --   8.43479285E+01  2.65405803E+01  5.43734133E-02  1.79091750E+01
  40   40   40     Cu   29  --   7.75841914E+01  2.69578614E+01 -8.11973564E-02  1.78614320E+01
  41   41   41     I    53  --   2.86881595E+02  5.07632388E+01 -4.19809260E-02  7.25147043E+00
  42   42   42     I    53  --   2.98088760E+02  5.10327517E+01  1.18014780E-01  7.20232899E+00
------------------------------------------------------------------------------------------------
  Sum                            3.90546339E+03  5.68366921E+02 -1.54503077E-11  3.23999987E+02
```

The error bar is the root of the sum of the squares of the two changes in each element's mean. It covers the settings and the choice between these two functionals, and not the choice of how to divide space.

| Element | First run (e) | Lighter settings (e) | HSE06 (e) | ± |
| --- | --- | --- | --- | --- |
| Be | +1.742 | +1.739 | +1.731 | 0.009 |
| V | +2.263 | +2.245 | +2.310 | 0.067 |
| Cu | +1.126 | +1.125 | +1.130 | 0.005 |
| I | -0.238 | -0.239 | -0.227 | 0.013 |
| O | -1.169 | -1.164 | -1.180 | 0.017 |

Hirshfeld's rule divides space otherwise. It shares the density at each point among the atoms in proportion to their free, neutral densities, and usually gives smaller charges. Here it was applied to the smooth valence density of the first run.

```
* Integrated atomic properties
# Integrable properties 1 to 4
# Id   cp   ncp   Name  Z   mult     Volume            Pop             Lap          electrons
  1    1    1      Be   4   --   8.34883434E+01  3.78814121E+00  3.98318998E+00  1.83746207E+00
  2    2    2      Be   4   --   8.68306237E+01  3.79345400E+00  3.96201794E+00  1.83122313E+00
  3    3    3      Be   4   --   7.65519045E+01  3.80529043E+00  3.97067771E+00  1.85446246E+00
  4    4    4      Be   4   --   8.59740891E+01  3.78555900E+00  3.97484863E+00  1.83128902E+00
  5    5    5      Be   4   --   8.68044846E+01  3.78378867E+00  3.96976556E+00  1.82977023E+00
  6    6    6      Be   4   --   7.80132543E+01  3.79676173E+00  3.97846170E+00  1.84890762E+00
  7    7    7      O    8   --   5.87136978E+01  8.26415434E+00 -2.23974978E+00  6.30010056E+00
  8    8    8      O    8   --   6.73711557E+01  8.25323449E+00 -2.06051896E+00  6.29438342E+00
  9    9    9      O    8   --   6.82149620E+01  8.28622659E+00 -2.07989044E+00  6.28290667E+00
  10   10   10     O    8   --   6.75908061E+01  8.22730266E+00 -2.01672563E+00  6.26820986E+00
  11   11   11     O    8   --   6.64246266E+01  8.26329317E+00 -2.15552835E+00  6.25917244E+00
  12   12   12     O    8   --   6.33482975E+01  8.25854780E+00 -2.16849721E+00  6.27544352E+00
  13   13   13     O    8   --   5.96749850E+01  8.27112564E+00 -2.21242531E+00  6.27910213E+00
  14   14   14     O    8   --   6.13893306E+01  8.30708437E+00 -2.21003072E+00  6.29067257E+00
  15   15   15     O    8   --   5.89918212E+01  8.30259349E+00 -2.23759930E+00  6.30799582E+00
  16   16   16     O    8   --   5.86222253E+01  8.31938637E+00 -2.25429643E+00  6.30971735E+00
  17   17   17     O    8   --   6.25542363E+01  8.29043553E+00 -2.22451983E+00  6.29573722E+00
  18   18   18     O    8   --   6.14321885E+01  8.30441257E+00 -2.24037312E+00  6.30777748E+00
  19   19   19     O    8   --   5.78675692E+01  8.26645368E+00 -2.21089462E+00  6.29548484E+00
  20   20   20     O    8   --   5.88267672E+01  8.30806428E+00 -2.23559205E+00  6.30112315E+00
  21   21   21     O    8   --   6.90482394E+01  8.28024530E+00 -2.07085754E+00  6.26658663E+00
  22   22   22     O    8   --   6.98177417E+01  8.29669312E+00 -2.02825629E+00  6.27546948E+00
  23   23   23     O    8   --   6.42381653E+01  8.26003420E+00 -2.17385162E+00  6.25956102E+00
  24   24   24     O    8   --   6.67180979E+01  8.38523408E+00 -2.17637598E+00  6.26566093E+00
  25   25   25     O    8   --   6.18214199E+01  8.31282510E+00 -2.21274816E+00  6.27887619E+00
  26   26   26     O    8   --   6.10741339E+01  8.23494083E+00 -2.16080703E+00  6.25612699E+00
  27   27   27     O    8   --   5.75248016E+01  8.31659479E+00 -2.23156110E+00  6.29696607E+00
  28   28   28     O    8   --   5.86674704E+01  8.28859622E+00 -2.20609346E+00  6.30153017E+00
  29   29   29     O    8   --   5.88034534E+01  8.28972144E+00 -2.20002680E+00  6.29531603E+00
  30   30   30     O    8   --   5.75259586E+01  8.27866990E+00 -2.25425682E+00  6.29836169E+00
  31   31   31     V    23  --   1.63105934E+02  2.23085624E+01  4.15401896E+00  1.24089007E+01
  32   32   32     V    23  --   1.58454091E+02  2.16568440E+01  4.14068542E+00  1.24043441E+01
  33   33   33     V    23  --   1.58552120E+02  2.21983138E+01  4.20323908E+00  1.24003456E+01
  34   34   34     V    23  --   1.56381516E+02  2.43041279E+01  4.09974079E+00  1.24249258E+01
  35   35   35     V    23  --   1.61748432E+02  2.20725460E+01  4.12466049E+00  1.23987902E+01
  36   36   36     V    23  --   1.63034153E+02  2.20720933E+01  4.19353674E+00  1.23839780E+01
  37   37   37     Cu   29  --   1.14700337E+02  2.92452136E+01  8.69262989E-01  1.84425159E+01
  38   38   38     Cu   29  --   1.09220451E+02  2.84091788E+01  8.79288174E-01  1.84420965E+01
  39   39   39     Cu   29  --   1.14161911E+02  2.71934594E+01  6.98631798E-01  1.84430941E+01
  40   40   40     Cu   29  --   1.08434275E+02  2.79293916E+01  8.26463794E-01  1.84531233E+01
  41   41   41     I    53  --   2.47116083E+02  5.11556170E+01  6.80934660E-02  6.95148931E+00
  42   42   42     I    53  --   2.56629238E+02  5.12801032E+01  1.64893312E-01  6.95099764E+00
------------------------------------------------------------------------------------------------
  Sum                            3.90546339E+03  5.71444316E+02  1.97216882E-10  3.23999998E+02
```

critic2 took 15.6 s, reading the grids included, with 16 threads (AMD EPYC).

| Element | Valence | Mean N | Hirshfeld charge (e) | Bader charge (e) |
| --- | --- | --- | --- | --- |
| Be | 2 | 1.839 | +0.161 | +1.742 |
| V | 13 | 12.404 | +0.596 | +2.263 |
| Cu | 19 | 18.445 | +0.555 | +1.126 |
| I | 7 | 6.951 | +0.049 | -0.238 |
| O | 6 | 6.286 | -0.286 | -1.169 |

The nominal charges are oxidation states that were assumed with the composition, and not calculated, so they need not be this structure's. Against them the mean Bader charges are Be +1.74 for +2 (87%), V +2.26 for +5 (45%), Cu +1.13 for +2 (56%), I -0.24 for -1 (24%) and O -1.17 for -2 (58%).

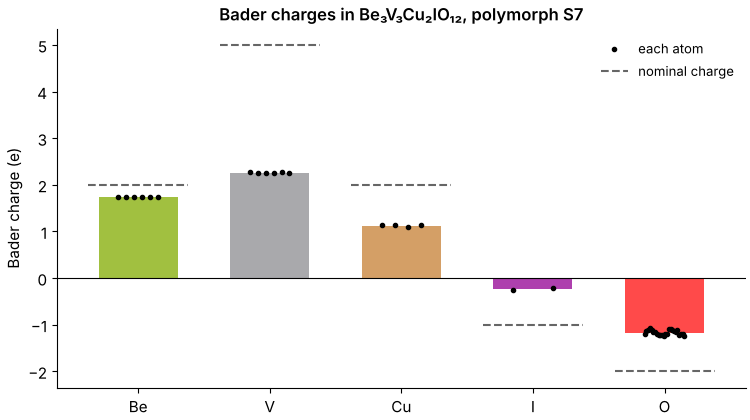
The Bader charge of each atom (dots) and each element's mean (bars), with the assumed nominal charges (dashed).

Neighbours are pairs with no third atom in the sphere that they span, and within 1.2 times either atom's nearest distance, with each distance scaled by the two covalent radii. A contact with under a fifth of the density of the densest one between the same elements is left out, as is one whose line dips twice. Along each pair's straight line the density of all electrons was interpolated, and its least value found. That lies close to the bond critical point of an unbent bond. It is low where closed shells touch, and higher where electrons are shared. Its place divides the distance into two radii.

| Pair | Distance (Å) | In the cell | Least density (e/Å³) | First radius (Å) | Second radius (Å) |
| --- | --- | --- | --- | --- | --- |
| V3–O4 | 1.656 | 1 | 1.572 | 0.84 | 0.81 |
| V6–O15 | 1.659 | 1 | 1.546 | 0.85 | 0.81 |
| V5–O5 | 1.662 | 1 | 1.515 | 0.85 | 0.81 |
| V4–O6 | 1.664 | 1 | 1.502 | 0.85 | 0.82 |
| V1–O18 | 1.665 | 1 | 1.502 | 0.85 | 0.82 |
| V2–O17 | 1.665 | 1 | 1.504 | 0.85 | 0.82 |
| V2–O20 | 1.666 | 1 | 1.506 | 0.85 | 0.82 |
| V6–O16 | 1.670 | 1 | 1.524 | 0.85 | 0.82 |
| V4–O2 | 1.678 | 1 | 1.482 | 0.86 | 0.82 |
| V3–O3 | 1.679 | 1 | 1.471 | 0.86 | 0.82 |
| V1–O19 | 1.688 | 1 | 1.416 | 0.86 | 0.83 |
| V5–O7 | 1.698 | 1 | 1.387 | 0.87 | 0.83 |
| V4–O8 | 1.704 | 1 | 1.367 | 0.87 | 0.83 |
| V1–O23 | 1.738 | 1 | 1.256 | 0.89 | 0.85 |
| V2–O13 | 1.745 | 1 | 1.231 | 0.89 | 0.86 |
| V5–O11 | 1.749 | 1 | 1.220 | 0.89 | 0.86 |
| V1–O14 | 1.750 | 1 | 1.218 | 0.89 | 0.86 |
| V3–O22 | 1.750 | 1 | 1.205 | 0.89 | 0.86 |
| V5–O1 | 1.754 | 1 | 1.196 | 0.89 | 0.86 |
| V6–O9 | 1.768 | 1 | 1.148 | 0.90 | 0.87 |
| V6–O10 | 1.773 | 1 | 1.132 | 0.90 | 0.87 |
| V4–O12 | 1.774 | 1 | 1.137 | 0.90 | 0.87 |
| V2–O24 | 1.778 | 1 | 1.128 | 0.91 | 0.87 |
| V3–O21 | 1.782 | 1 | 1.099 | 0.91 | 0.87 |
| Cu3–O21 | 1.861 | 1 | 0.758 | 0.91 | 0.95 |
| Cu3–O24 | 1.880 | 1 | 0.720 | 0.92 | 0.96 |
| Cu1–O9 | 1.944 | 1 | 0.603 | 0.93 | 1.01 |
| Cu4–O22 | 1.949 | 1 | 0.589 | 0.94 | 1.01 |
| Cu1–O13 | 1.956 | 1 | 0.580 | 0.94 | 1.02 |
| Cu2–O10 | 1.957 | 1 | 0.583 | 0.94 | 1.02 |
| Cu2–O14 | 1.966 | 1 | 0.568 | 0.94 | 1.02 |
| Cu4–O1 | 1.976 | 1 | 0.554 | 0.95 | 1.03 |
| Cu4–O23 | 2.013 | 1 | 0.523 | 0.99 | 1.03 |
| Cu2–O12 | 2.051 | 1 | 0.488 | 0.98 | 1.07 |
| Cu1–O11 | 2.053 | 1 | 0.475 | 1.01 | 1.05 |
| Cu3–O7 | 2.189 | 1 | 0.347 | 1.07 | 1.12 |
| Be1–O6 | 1.564 | 1 | 0.614 | 0.55 | 1.02 |
| Be6–O2 | 1.585 | 1 | 0.596 | 0.55 | 1.03 |
| Be5–O18 | 1.589 | 1 | 0.570 | 0.56 | 1.03 |
| Be3–O12 | 1.596 | 1 | 0.589 | 0.56 | 1.04 |
| Be2–O15 | 1.601 | 1 | 0.552 | 0.56 | 1.04 |
| Be1–O16 | 1.604 | 1 | 0.562 | 0.56 | 1.04 |
| Be2–O8 | 1.611 | 1 | 0.544 | 0.56 | 1.05 |
| Be4–O3 | 1.613 | 1 | 0.545 | 0.56 | 1.05 |
| Be5–O4 | 1.613 | 1 | 0.535 | 0.56 | 1.05 |
| Be2–O5 | 1.614 | 1 | 0.525 | 0.56 | 1.05 |
| Be4–O17 | 1.618 | 1 | 0.519 | 0.57 | 1.05 |
| Be6–O24 | 1.620 | 1 | 0.532 | 0.57 | 1.05 |
| Be3–O11 | 1.627 | 1 | 0.534 | 0.57 | 1.06 |
| Be4–O19 | 1.633 | 1 | 0.503 | 0.57 | 1.06 |
| Be5–O10 | 1.633 | 1 | 0.522 | 0.57 | 1.06 |
| Be5–O20 | 1.636 | 1 | 0.490 | 0.57 | 1.06 |
| Be6–O23 | 1.638 | 1 | 0.507 | 0.57 | 1.06 |
| Be3–O14 | 1.647 | 1 | 0.496 | 0.56 | 1.09 |
| Be4–O9 | 1.652 | 1 | 0.494 | 0.56 | 1.09 |
| Be1–O7 | 1.655 | 1 | 0.473 | 0.56 | 1.09 |
| Be2–O22 | 1.659 | 1 | 0.479 | 0.56 | 1.09 |
| Be3–O13 | 1.662 | 1 | 0.476 | 0.57 | 1.10 |
| Be1–O21 | 1.664 | 1 | 0.461 | 0.57 | 1.10 |
| Be6–O1 | 1.680 | 1 | 0.450 | 0.57 | 1.11 |
| Cu4–I2 | 2.508 | 1 | 0.459 | 1.08 | 1.43 |
| Cu1–I1 | 2.573 | 1 | 0.411 | 1.11 | 1.47 |
| Cu2–I1 | 2.593 | 1 | 0.394 | 1.11 | 1.48 |
| Cu3–I2 | 2.599 | 1 | 0.389 | 1.12 | 1.48 |
| Be6–Cu4 | 2.550 | 1 | 0.216 | 1.15 | 1.40 |

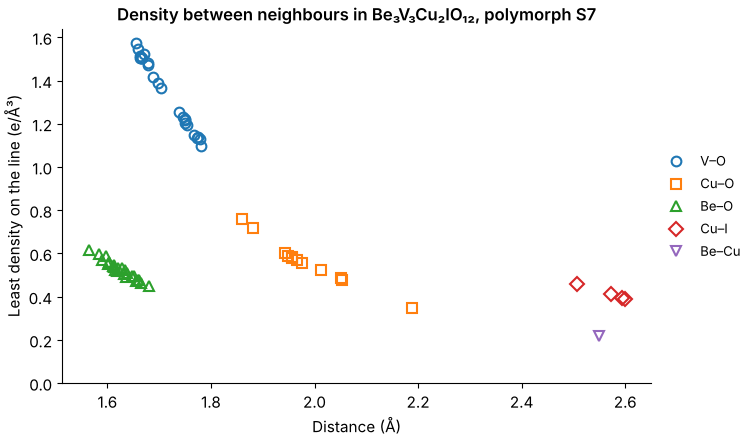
The least electron density on the straight line between each pair of neighbours, against their distance.

This is the density in e/Å³ along the densest contact of each pair of elements, against the share of the way from the first atom to the second.

| Share | V–O, 1.66 Å | Cu–O, 1.86 Å | Be–O, 1.56 Å | Cu–I, 2.51 Å | Be–Cu, 2.55 Å |
| --- | --- | --- | --- | --- | --- |
| 0.15 | 23.1 | 38 | 8.07 | 21.1 | 1.24 |
| 0.20 | 12.9 | 20.6 | 2.93 | 7.39 | 0.396 |
| 0.25 | 9.68 | 9.43 | 1.24 | 2.64 | 0.254 |
| 0.30 | 6.47 | 4.2 | 0.718 | 1.12 | 0.233 |
| 0.35 | 4.05 | 2 | 0.614 | 0.626 | 0.227 |
| 0.40 | 2.59 | 1.13 | 0.679 | 0.476 | 0.22 |
| 0.45 | 1.85 | 0.811 | 0.84 | 0.465 | 0.216 |
| 0.50 | 1.58 | 0.764 | 1.09 | 0.52 | 0.222 |
| 0.55 | 1.65 | 0.889 | 1.46 | 0.627 | 0.247 |
| 0.60 | 1.97 | 1.18 | 1.97 | 0.799 | 0.321 |
| 0.65 | 2.54 | 1.66 | 2.69 | 1.1 | 0.526 |
| 0.70 | 3.4 | 2.41 | 3.67 | 1.8 | 1.08 |
| 0.75 | 4.57 | 3.5 | 4.92 | 4.11 | 2.68 |
| 0.80 | 5.98 | 4.96 | 6.39 | 11.8 | 7.6 |
| 0.85 | 8.16 | 6.83 | 8.98 | 30.1 | 21.9 |

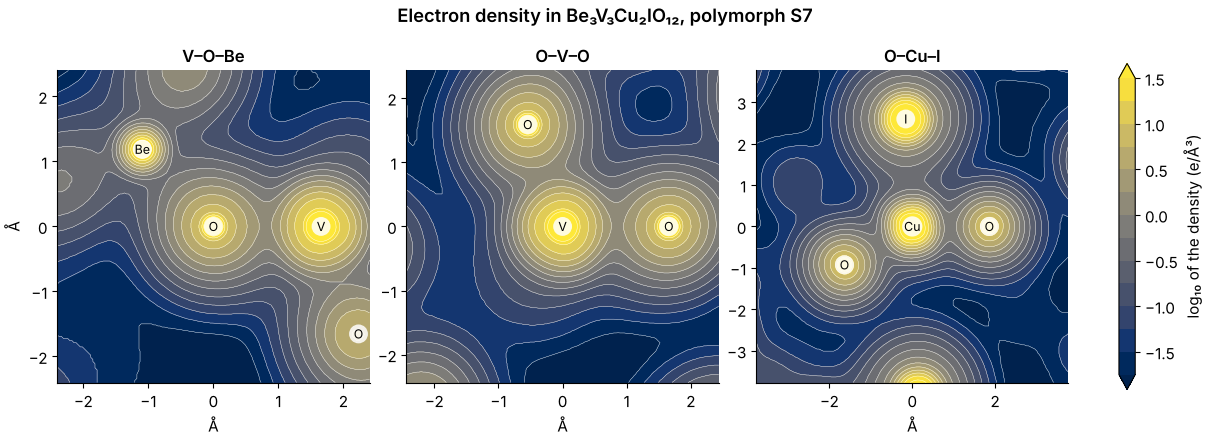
The density of all electrons in planes through V–O–Be, O–V–O and O–Cu–I, with contours a quarter of a decade apart. Atoms within 0.35 Å of a plane are labelled.

The electron localisation function, ELF, is near 1 where electrons pair, 0.5 in a uniform gas, and near 0 between closed shells. It was found from the smooth valence orbitals, as the mean of the two spins', on a grid of 48×48×56 points, so it is only qualitative near a nucleus, and means nothing inside the cores. These are its values along the same lines.

| Share | V–O | Cu–O | Be–O | Cu–I | Be–Cu |
| --- | --- | --- | --- | --- | --- |
| 0.25 | 0.72 | 0.46 | 0.27 | 0.28 | 0.09 |
| 0.30 | 0.70 | 0.32 | 0.50 | 0.17 | 0.10 |
| 0.35 | 0.60 | 0.19 | 0.69 | 0.13 | 0.10 |
| 0.40 | 0.44 | 0.12 | 0.80 | 0.22 | 0.10 |
| 0.45 | 0.32 | 0.11 | 0.84 | 0.46 | 0.09 |
| 0.50 | 0.32 | 0.23 | 0.87 | 0.69 | 0.08 |
| 0.55 | 0.46 | 0.47 | 0.88 | 0.82 | 0.08 |
| 0.60 | 0.66 | 0.71 | 0.88 | 0.86 | 0.09 |
| 0.65 | 0.77 | 0.82 | 0.87 | 0.86 | 0.13 |
| 0.70 | 0.79 | 0.83 | 0.84 | 0.83 | 0.24 |
| 0.75 | 0.75 | 0.79 | 0.79 | 0.78 | 0.39 |

| Pair | Mean ELF where the density is least |
| --- | --- |
| V–O | 0.31 |
| Cu–O | 0.14 |
| Be–O | 0.64 |
| Cu–I | 0.35 |
| Be–Cu | 0.09 |

Only the outer shell of Be counts in this ELF, which raises it beside that element even where a bond is ionic. A high value there doesn't show covalent bonding.

Its maxima above 0.6 that lie over 0.45 Å from every nucleus mark bonding pairs, lone pairs, or the closed outer shell of an anion or a cation. One this close to a heavy atom can lie inside its core. In a void with almost no density the function is unreliable. Those over 0.5 Å beyond the nearest atom's covalent radius aren't listed. This is the highest beside each site.

| Nearest site | ELF | Fractional position | Distance (Å) | Next nearest | Its distance (Å) |
| --- | --- | --- | --- | --- | --- |
| I2 | 0.93 | 0.396 0.604 0.482 | 1.00 | O2 | 2.55 |
| I1 | 0.93 | 0.896 0.958 0.054 | 0.97 | O23 | 2.67 |
| O24 | 0.88 | 0.083 0.479 0.196 | 0.67 | Be6 | 0.96 |
| O20 | 0.88 | 0.333 0.688 0.982 | 0.68 | Be5 | 0.96 |
| O18 | 0.88 | 0.521 0.750 0.982 | 0.64 | Be5 | 0.95 |
| O3 | 0.88 | 0.604 0.188 0.089 | 0.65 | Be4 | 0.97 |
| O6 | 0.88 | 0.188 0.021 0.536 | 0.66 | Be1 | 0.93 |
| O7 | 0.88 | 0.167 0.208 0.500 | 0.64 | Be1 | 1.03 |
| O17 | 0.88 | 0.458 0.271 0.000 | 0.62 | Be4 | 1.01 |
| O8 | 0.88 | 0.792 0.833 0.500 | 0.65 | Be2 | 0.97 |
| O15 | 0.88 | 0.625 0.917 0.554 | 0.67 | Be2 | 0.96 |
| O19 | 0.88 | 0.646 0.354 0.000 | 0.69 | Be4 | 0.98 |
| O5 | 0.88 | 0.750 0.042 0.464 | 0.65 | Be2 | 0.98 |
| O11 | 0.88 | 0.917 0.438 0.696 | 0.71 | Be3 | 0.92 |
| O21 | 0.88 | 0.333 0.104 0.429 | 0.64 | Be1 | 1.04 |
| O12 | 0.88 | 0.062 0.583 0.696 | 0.66 | Be3 | 0.94 |
| O4 | 0.88 | 0.375 0.833 0.071 | 0.68 | Be5 | 0.96 |
| O10 | 0.88 | 0.375 0.854 0.893 | 0.62 | Be5 | 1.01 |
| O16 | 0.88 | 0.312 0.146 0.607 | 0.64 | Be1 | 0.97 |
| O9 | 0.88 | 0.604 0.188 0.911 | 0.71 | Be4 | 0.96 |
| O14 | 0.88 | 0.938 0.583 0.821 | 0.66 | Be3 | 1.01 |
| O2 | 0.88 | 0.083 0.625 0.304 | 0.63 | Be6 | 0.97 |
| O13 | 0.88 | 0.042 0.438 0.821 | 0.69 | Be3 | 0.99 |
| O22 | 0.88 | 0.667 0.896 0.393 | 0.70 | Be2 | 0.97 |
| O23 | 0.88 | 0.917 0.604 0.196 | 0.63 | Be6 | 1.01 |
| O1 | 0.87 | 0.917 0.479 0.321 | 0.60 | Be6 | 1.08 |
| V4 | 0.83 | 0.125 0.750 0.518 | 0.47 | O6 | 1.57 |
| V6 | 0.83 | 0.458 0.062 0.786 | 0.51 | O9 | 1.62 |
| V1 | 0.83 | 0.729 0.604 0.036 | 0.49 | O18 | 1.57 |
| V3 | 0.83 | 0.458 0.958 0.268 | 0.51 | O4 | 1.53 |
| V2 | 0.83 | 0.250 0.417 0.946 | 0.49 | O17 | 1.52 |
| V5 | 0.82 | 0.917 0.250 0.518 | 0.47 | O5 | 1.52 |

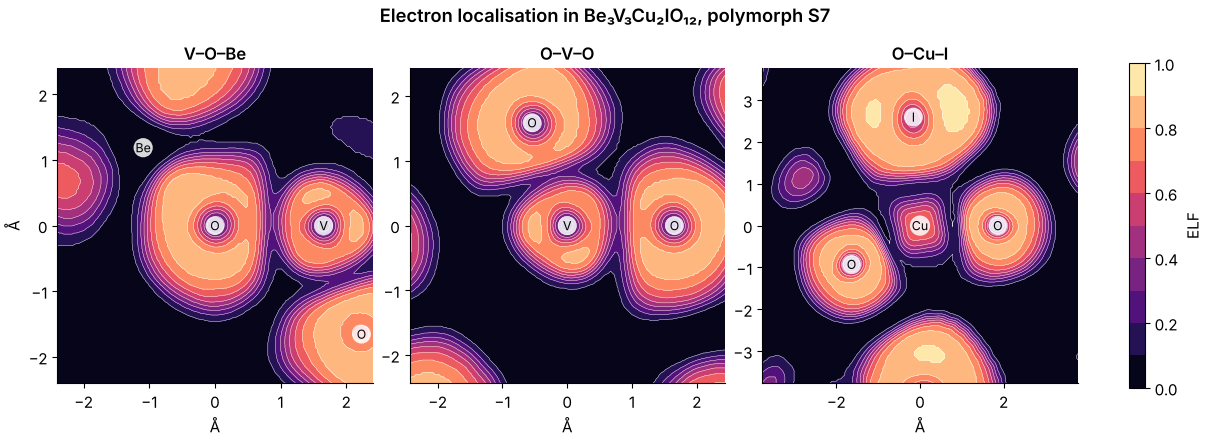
The electron localisation function of the valence electrons in planes through V–O–Be, O–V–O and O–Cu–I. Atoms within 0.35 Å of a plane are labelled, and values inside their cores mean nothing. Any specks or ragged edges where the density is low are numerical noise.

VASP averages an electron's electrostatic energy in the smooth density over a small sphere round each nucleus. Between atoms of one element, a lower energy tends to bind the core electrons more tightly. It isn't a core level, which also feels exchange and correlation, and the true shape of the atom's own shells inside its sphere. So calculated core levels can split by more or less. These are VASP's values in eV, with the atoms in order of atomic number.

```
 average (electrostatic) potential at core
       1 -36.0270       2 -35.9756       3 -36.2900       4 -36.1636       5 -36.0783
       6 -36.2165       7-121.5359       8-120.9929       9-121.2114      10-121.3463
      11-121.4838      12-121.2738      13-121.6711      14-121.2759      15-121.4250
      16-121.2886      17-121.6393      18-121.2458      19-121.7656      20-121.5984
      21-121.2343      22-121.1233      23-121.7647      24-121.4562      25-121.6300
      26-121.9016      27-121.6243      28-121.4052      29-121.5999      30-122.0275
      31-105.4469      32-105.7071      33-105.2671      34-105.0202      35-105.4923
      36-105.1719      37-100.3721      38-100.3254      39-100.4356      40-100.2345
      41 -97.4952      42 -97.3154
```

| Site | Energy at the core (eV) | Below the element's mean (eV) | Madelung potential of the Bader charges (V) | Of the nominal charges (V) |
| --- | --- | --- | --- | --- |
| Be1 | -36.027 | -0.10 | -23.24 | -32.63 |
| Be2 | -35.976 | -0.15 | -23.18 | -32.47 |
| Be3 | -36.290 | +0.16 | -22.42 | -28.65 |
| Be4 | -36.164 | +0.04 | -22.72 | -31.77 |
| Be5 | -36.078 | -0.05 | -23.00 | -32.77 |
| Be6 | -36.217 | +0.09 | -22.65 | -29.90 |
| V1 | -105.447 | +0.10 | -25.53 | -51.32 |
| V2 | -105.707 | +0.36 | -25.02 | -50.83 |
| V3 | -105.267 | -0.08 | -25.56 | -52.85 |
| V4 | -105.020 | -0.33 | -25.81 | -51.89 |
| V5 | -105.492 | +0.14 | -25.50 | -51.24 |
| V6 | -105.172 | -0.18 | -25.85 | -53.26 |
| Cu1 | -100.372 | +0.03 | -12.22 | -21.86 |
| Cu2 | -100.325 | -0.02 | -12.35 | -21.81 |
| Cu3 | -100.436 | +0.09 | -11.31 | -20.87 |
| Cu4 | -100.234 | -0.11 | -12.41 | -22.57 |
| I1 | -97.495 | +0.09 | +1.74 | +6.28 |
| I2 | -97.315 | -0.09 | +1.10 | +5.16 |
| O1 | -121.536 | +0.06 | +17.28 | +30.06 |
| O2 | -120.993 | -0.49 | +15.93 | +27.97 |
| O3 | -121.211 | -0.27 | +15.96 | +27.60 |
| O4 | -121.346 | -0.13 | +15.41 | +27.02 |
| O5 | -121.484 | 0.00 | +16.22 | +29.29 |
| O6 | -121.274 | -0.21 | +16.84 | +29.65 |
| O7 | -121.671 | +0.19 | +16.75 | +28.80 |
| O8 | -121.276 | -0.20 | +17.01 | +28.84 |
| O9 | -121.425 | -0.06 | +17.26 | +28.41 |
| O10 | -121.289 | -0.19 | +17.16 | +27.89 |
| O11 | -121.639 | +0.16 | +17.34 | +29.93 |
| O12 | -121.246 | -0.23 | +17.21 | +29.08 |
| O13 | -121.766 | +0.29 | +17.42 | +30.37 |
| O14 | -121.598 | +0.12 | +17.53 | +30.59 |
| O15 | -121.234 | -0.25 | +15.47 | +27.24 |
| O16 | -121.123 | -0.36 | +15.09 | +26.40 |
| O17 | -121.765 | +0.28 | +16.87 | +30.10 |
| O18 | -121.456 | -0.02 | +16.56 | +29.27 |
| O19 | -121.630 | +0.15 | +17.03 | +29.40 |
| O20 | -121.902 | +0.42 | +16.52 | +28.88 |
| O21 | -121.624 | +0.14 | +17.39 | +28.82 |
| O22 | -121.405 | -0.07 | +16.81 | +27.98 |
| O23 | -121.600 | +0.12 | +17.15 | +29.49 |
| O24 | -122.028 | +0.55 | +18.47 | +31.09 |

The Madelung potentials are Ewald sums over point charges at the other nuclei. A higher one binds electrons more tightly, but it leaves out the atom's own charge and the shapes of its neighbours, so it need not follow small shifts. Their energy, E = ½ Σ qV, is -13.24 eV per atom with the Bader charges and -41.75 with the nominal ones.

## Thermal expansion and heat capacity of polymorph S7

The phonons here are calculated in the learned interatomic potential that was used for the structure search.

A harmonic crystal doesn't expand. A real one does because its frequencies change with strain, so that straining it can lower the phonons' free energy at the cost of some elastic energy. Two routes are taken. The first expands to first order about the static structure, which gives every direction. The second finds the least of the free energy over several volumes, which also gives the bulk modulus against temperature, but it keeps the static shape of the cell at each volume. Neither includes the change of frequency that the phonons' own amplitudes bring.

### Polymorph S7

The structure (P1, 42 atoms) was taken from DFT and relaxed again in the learned potential, since phonons need a structure at rest in the forces that are used. Its volume went from 13.779 to 13.929 Å³ per atom, a change of 1.1%, and the furthest that an atom moved within the cell was 0.055 Å. The conventional cell is then a = 7.910, b = 8.021 and c = 9.228 Å, with α = 91.2°, β = 90.4° and γ = 91.9°.

The force constants come from moving each of the 42 atoms of the primitive cell by ±0.02 Å along three axes, in a supercell of 3150 atoms whose shortest repeat is 37.5 Å. On a mesh of 8×8×6 wave vectors, which avoids Γ, the frequencies reach 32.29 THz and average 13.03 THz. The lowest is 0.34 THz, so none is imaginary.

The mesh's modes are spread as follows, per atom of the crystal. Each mode is divided among the elements by their shares of its kinetic energy.

| Frequency (THz) | All | Be | O | V | Cu | I |
| --- | --- | --- | --- | --- | --- | --- |
| 0.00 to 1.08 | 0.0119 | 0.0003 | 0.0025 | 0.0017 | 0.0027 | 0.0047 |
| 1.08 to 2.15 | 0.1455 | 0.0025 | 0.0323 | 0.0148 | 0.0226 | 0.0733 |
| 2.15 to 3.23 | 0.1870 | 0.0048 | 0.0775 | 0.0306 | 0.0467 | 0.0275 |
| 3.23 to 4.31 | 0.2065 | 0.0064 | 0.0936 | 0.0372 | 0.0577 | 0.0116 |
| 4.31 to 5.38 | 0.1720 | 0.0053 | 0.0759 | 0.0315 | 0.0451 | 0.0143 |
| 5.38 to 6.46 | 0.1647 | 0.0049 | 0.0866 | 0.0270 | 0.0385 | 0.0077 |
| 6.46 to 7.53 | 0.1606 | 0.0051 | 0.0983 | 0.0256 | 0.0285 | 0.0030 |
| 7.53 to 8.61 | 0.1348 | 0.0050 | 0.0929 | 0.0241 | 0.0124 | 0.0004 |
| 8.61 to 9.69 | 0.1441 | 0.0055 | 0.1066 | 0.0243 | 0.0076 | 0.0002 |
| 9.69 to 10.76 | 0.1389 | 0.0062 | 0.1044 | 0.0228 | 0.0053 | 0.0001 |
| 10.76 to 11.84 | 0.1766 | 0.0078 | 0.1439 | 0.0204 | 0.0044 | 0.0001 |
| 11.84 to 12.92 | 0.1514 | 0.0082 | 0.1178 | 0.0211 | 0.0042 | 0.0000 |
| 12.92 to 13.99 | 0.0983 | 0.0070 | 0.0771 | 0.0115 | 0.0026 | 0.0000 |
| 13.99 to 15.07 | 0.0601 | 0.0032 | 0.0487 | 0.0066 | 0.0016 | 0.0000 |
| 15.07 to 16.15 | 0.0238 | 0.0023 | 0.0201 | 0.0010 | 0.0004 | 0.0000 |
| 16.15 to 17.22 | 0.0238 | 0.0024 | 0.0172 | 0.0005 | 0.0038 | 0.0000 |
| 17.22 to 18.30 | 0.0714 | 0.0511 | 0.0180 | 0.0019 | 0.0005 | 0.0000 |
| 18.30 to 19.38 | 0.0831 | 0.0574 | 0.0224 | 0.0031 | 0.0002 | 0.0000 |
| 19.38 to 20.45 | 0.1058 | 0.0696 | 0.0318 | 0.0042 | 0.0001 | 0.0000 |
| 20.45 to 21.53 | 0.0928 | 0.0507 | 0.0336 | 0.0083 | 0.0001 | 0.0000 |
| 21.53 to 22.60 | 0.1120 | 0.0516 | 0.0430 | 0.0173 | 0.0001 | 0.0000 |
| 22.60 to 23.68 | 0.0603 | 0.0194 | 0.0299 | 0.0108 | 0.0001 | 0.0000 |
| 23.68 to 24.76 | 0.0670 | 0.0179 | 0.0360 | 0.0129 | 0.0001 | 0.0000 |
| 24.76 to 25.83 | 0.0506 | 0.0067 | 0.0333 | 0.0106 | 0.0001 | 0.0000 |
| 25.83 to 26.91 | 0.0670 | 0.0054 | 0.0479 | 0.0137 | 0.0001 | 0.0000 |
| 26.91 to 27.99 | 0.0703 | 0.0044 | 0.0501 | 0.0157 | 0.0001 | 0.0000 |
| 27.99 to 29.06 | 0.0530 | 0.0039 | 0.0413 | 0.0076 | 0.0001 | 0.0000 |
| 29.06 to 30.14 | 0.0717 | 0.0078 | 0.0560 | 0.0078 | 0.0001 | 0.0000 |
| 30.14 to 31.22 | 0.0539 | 0.0022 | 0.0434 | 0.0083 | 0.0000 | 0.0000 |
| 31.22 to 32.29 | 0.0413 | 0.0036 | 0.0320 | 0.0057 | 0.0000 | 0.0000 |

#### Heat capacity and entropy

With x = hν/kT, a mode adds k·x²eˣ/(eˣ − 1)² to the heat capacity, k[x/(eˣ − 1) − ln(1 − e⁻ˣ)] to the entropy, and hν/2 + kT ln(1 − e⁻ˣ) to the free energy. These are averaged over the mesh, and given per atom. The mean square frequency is 245.96 THz², which corresponds to a Debye temperature of (h/k)·√(5⟨ν²⟩/3) = 972 K.

| T (K) | Free energy (meV) | Energy (meV) | Entropy (k) | Cv (k) | Cv (J/(g K)) |
| --- | --- | --- | --- | --- | --- |
| 0 | 80.83 | 80.83 | 0.0000 | 0.0000 | 0.0000 |
| 30 | 80.78 | 80.96 | 0.0702 | 0.1674 | 0.0467 |
| 40 | 80.69 | 81.15 | 0.1331 | 0.2764 | 0.0771 |
| 50 | 80.55 | 81.44 | 0.2067 | 0.3870 | 0.1080 |
| 75 | 79.88 | 82.56 | 0.4145 | 0.6522 | 0.1820 |
| 100 | 78.75 | 84.23 | 0.6357 | 0.8932 | 0.2492 |
| 125 | 77.14 | 86.39 | 0.8585 | 1.1074 | 0.3089 |
| 150 | 75.05 | 88.98 | 1.0776 | 1.2970 | 0.3619 |
| 200 | 69.50 | 95.29 | 1.4962 | 1.6170 | 0.4511 |
| 250 | 62.20 | 102.83 | 1.8856 | 1.8736 | 0.5227 |
| 300 | 53.29 | 111.36 | 2.2460 | 2.0782 | 0.5798 |
| 350 | 42.89 | 120.67 | 2.5790 | 2.2400 | 0.6249 |
| 400 | 31.10 | 130.61 | 2.8868 | 2.3676 | 0.6605 |
| 450 | 18.04 | 141.04 | 3.1717 | 2.4686 | 0.6887 |
| 500 | 3.80 | 151.85 | 3.4362 | 2.5491 | 0.7112 |
| 600 | −27.91 | 174.36 | 3.9120 | 2.6661 | 0.7438 |
| 700 | −63.45 | 197.69 | 4.3292 | 2.7444 | 0.7657 |
| 800 | −102.38 | 221.59 | 4.6995 | 2.7989 | 0.7809 |
| 900 | −144.34 | 245.89 | 5.0315 | 2.8380 | 0.7918 |
| 1000 | −189.01 | 270.47 | 5.3321 | 2.8669 | 0.7998 |

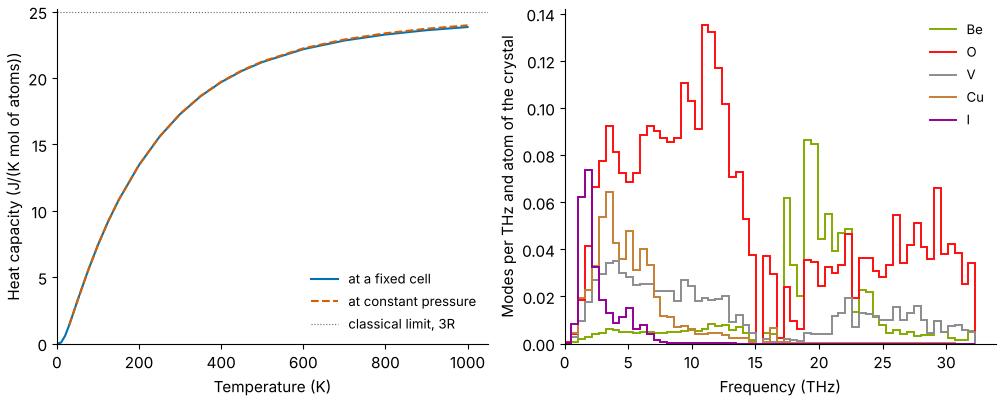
The lattice's heat capacity in S7 (left), and the density of the phonons from which it comes, divided among the elements by their shares of each mode's kinetic energy (right).

#### Stiffness

The cell was strained by ±0.6% in each of the six Voigt directions, with shears as engineering strains, and its atoms were relaxed each time. x, y and z are the Cartesian axes in which the conventional cell's unit vectors are a = (1.000, 0.000, 0.000), b = (−0.033, 0.999, 0.000), c = (−0.007, −0.022, 1.000). Stresses are in GPa, and positive in tension.

| Strain | xx | yy | zz | yz | xz | xy | Energy (meV/atom) | Largest shift (Å) |
| --- | --- | --- | --- | --- | --- | --- | --- | --- |
| +xx | 0.663 | 0.222 | 0.233 | −0.035 | −0.008 | −0.027 | 0.176 | 0.021 |
| −xx | −0.674 | −0.229 | −0.241 | 0.036 | 0.007 | 0.027 | 0.177 | 0.021 |
| +yy | 0.223 | 0.566 | 0.187 | −0.062 | 0.001 | 0.032 | 0.148 | 0.022 |
| −yy | −0.226 | −0.571 | −0.191 | 0.062 | −0.001 | −0.035 | 0.151 | 0.022 |
| +zz | 0.234 | 0.188 | 0.603 | −0.045 | 0.013 | −0.007 | 0.160 | 0.017 |
| −zz | −0.239 | −0.191 | −0.605 | 0.045 | −0.014 | 0.007 | 0.160 | 0.017 |
| +yz | −0.035 | −0.061 | −0.044 | 0.192 | −0.001 | −0.002 | 0.052 | 0.012 |
| −yz | 0.037 | 0.062 | 0.045 | −0.193 | 0.001 | 0.001 | 0.053 | 0.012 |
| +xz | −0.007 | 0.001 | 0.013 | −0.001 | 0.188 | −0.005 | 0.051 | 0.011 |
| −xz | 0.009 | 0.000 | −0.013 | 0.000 | −0.188 | 0.005 | 0.051 | 0.011 |
| +xy | −0.027 | 0.034 | −0.007 | −0.002 | −0.005 | 0.231 | 0.060 | 0.016 |
| −xy | 0.027 | −0.033 | 0.008 | 0.001 | 0.005 | −0.232 | 0.063 | 0.016 |

Each column of the stiffness is the difference between two such stresses over 0.012. So C₁₁ = (0.663 − (−0.674))/0.012 = 111.4 GPa. Making the matrix symmetric and giving it the relaxed structure's symmetry changes no entry by more than 0.1 GPa.

| C (GPa) | xx | yy | zz | yz | xz | xy |
| --- | --- | --- | --- | --- | --- | --- |
| xx | 111.4 | 37.5 | 39.4 | −5.9 | −1.3 | −4.5 |
| yy | 37.5 | 94.8 | 31.5 | −10.3 | 0.1 | 5.6 |
| zz | 39.4 | 31.5 | 100.7 | −7.5 | 2.2 | −1.2 |
| yz | −5.9 | −10.3 | −7.5 | 32.1 | −0.1 | −0.3 |
| xz | −1.3 | 0.1 | 2.2 | −0.1 | 31.3 | −0.9 |
| xy | −4.5 | 5.6 | −1.2 | −0.3 | −0.9 | 38.5 |

Its least eigenvalue is 30.3 GPa, so it resists every strain. Its inverse is the compliance S, and one over the sum of S's upper left nine entries is the static bulk modulus under even pressure, 55.6 GPa.

#### Grüneisen parameters

The force constants were calculated again in each of the twelve strained cells. A mode with eigenvector e and angular frequency ω then has γᵢ = −⟨e|∂D/∂εᵢ|e⟩/(2ω²) = −∂ln ω/∂εᵢ, where D is the dynamical matrix, and its volume parameter is the mean of γ along x, y and z. The optical modes at Γ are these. Modes within 0.005 THz share their mean. No separate long-range electric term is added to the phonons, so the splitting of longitudinal from transverse optical modes is missing at Γ and rough near it.

| Mode | THz | Mostly | γ xx | γ yy | γ zz | γ volume |
| --- | --- | --- | --- | --- | --- | --- |
| 4 | 1.33 | I 57% | −1.95 | −3.17 | −1.22 | −2.12 |
| 5 | 1.72 | I 83% | 3.24 | 0.80 | 0.24 | 1.43 |
| 6 | 1.94 | I 67% | 2.82 | 1.57 | 0.28 | 1.55 |
| 7 | 2.08 | I 36% | −0.64 | 0.14 | −0.35 | −0.28 |
| 8 | 2.19 | I 37% | −1.14 | 0.83 | −0.43 | −0.25 |
| 9 | 2.34 | I 53% | −0.05 | 0.86 | 0.20 | 0.34 |
| 10 | 2.53 | O 50% | −1.68 | −0.43 | −1.08 | −1.06 |
| 11 | 2.66 | O 46% | −1.11 | −0.22 | −0.18 | −0.50 |
| 12 | 2.76 | O 82% | −4.21 | −1.88 | −2.15 | −2.75 |
| 13 | 2.99 | Cu 57% | −0.14 | −0.25 | −0.04 | −0.14 |
| 14 | 3.09 | O 54% | −0.77 | 0.04 | −0.62 | −0.45 |
| 15 | 3.31 | O 39% | −0.73 | −0.75 | −0.24 | −0.57 |
| 16 | 3.42 | O 54% | −0.37 | −0.12 | −0.26 | −0.25 |
| 17 | 3.44 | Cu 50% | −0.20 | 0.11 | 0.01 | −0.02 |
| 18 | 3.65 | O 41% | −0.10 | −0.32 | −0.54 | −0.32 |
| 19 | 3.71 | Cu 52% | 0.07 | 0.10 | 0.03 | 0.07 |
| 20 | 3.87 | O 50% | −0.09 | −0.09 | 0.29 | 0.04 |
| 21 | 3.94 | O 52% | 0.06 | 0.02 | 0.16 | 0.08 |
| 22 | 4.00 | O 44% | −0.08 | 0.27 | 0.26 | 0.15 |
| 23 | 4.06 | O 48% | −0.29 | −0.56 | −0.10 | −0.32 |
| 24 | 4.37 | O 58% | 0.13 | 0.00 | 0.09 | 0.08 |
| 25 | 4.56 | O 45% | 0.15 | 0.29 | −0.11 | 0.11 |
| 26 | 4.66 | O 37% | 0.45 | 0.23 | 0.21 | 0.30 |
| 27 | 4.98 | Cu 42% | 0.27 | 0.43 | 0.31 | 0.34 |
| 28 | 5.23 | Cu 46% | 0.63 | 0.64 | 0.08 | 0.45 |
| 29 | 5.35 | O 40% | 0.50 | 0.11 | 0.11 | 0.24 |
| 30 | 5.43 | O 48% | 0.33 | 0.51 | 0.08 | 0.31 |
| 31 | 5.64 | O 52% | 0.17 | 0.13 | −0.12 | 0.06 |
| 32 | 5.76 | O 52% | 0.25 | 0.23 | 0.15 | 0.21 |
| 33 | 5.85 | O 59% | 0.08 | 0.36 | 0.15 | 0.20 |
| 34 | 5.99 | O 52% | 0.28 | 0.47 | 0.29 | 0.35 |
| 35 | 6.11 | O 53% | 0.30 | 0.14 | 0.44 | 0.29 |
| 36 | 6.30 | O 48% | −0.09 | −0.17 | −0.03 | −0.10 |
| 37 | 6.32 | O 41% | 0.14 | 0.18 | 0.10 | 0.14 |
| 38 | 6.43 | O 61% | 0.24 | 0.28 | 0.26 | 0.26 |
| 39 | 6.67 | O 61% | 0.56 | 0.46 | 0.34 | 0.46 |
| 40 | 6.80 | O 42% | 0.41 | 0.47 | 0.32 | 0.40 |
| 41 | 6.84 | O 70% | 0.36 | 0.30 | 0.27 | 0.31 |
| 42 | 7.13 | O 79% | 0.18 | −0.06 | −0.01 | 0.04 |
| 43 | 7.26 | O 77% | −0.09 | −0.04 | −0.20 | −0.11 |
| 44 | 7.27 | O 64% | 0.15 | 0.13 | 0.22 | 0.16 |
| 45 | 7.54 | O 74% | 0.27 | 0.23 | 0.20 | 0.23 |
| 46 | 7.62 | O 73% | 0.23 | 0.12 | 0.01 | 0.12 |
| 47 | 7.78 | O 76% | 0.24 | 0.21 | 0.31 | 0.25 |
| 48 | 8.08 | O 61% | 0.10 | 0.12 | 0.09 | 0.11 |
| 49 | 8.40 | O 70% | 0.13 | 0.07 | 0.36 | 0.19 |
| 50 | 8.46 | O 70% | 0.30 | 0.37 | 0.29 | 0.32 |
| 51 | 8.66 | O 75% | 0.51 | 0.44 | 0.41 | 0.45 |
| 52 | 9.00 | O 76% | 0.65 | 0.73 | 0.43 | 0.60 |
| 53 | 9.10 | O 77% | 0.22 | 0.08 | 0.16 | 0.16 |
| 54 | 9.32 | O 73% | −0.12 | 0.38 | −0.09 | 0.06 |
| 55 | 9.61 | O 65% | 0.68 | 0.84 | 0.34 | 0.62 |
| 56 | 9.74 | O 77% | 0.27 | 0.12 | 0.04 | 0.14 |
| 57 | 9.98 | O 68% | 0.98 | 0.94 | 0.47 | 0.80 |
| 58 | 10.09 | O 71% | 0.15 | 0.20 | 0.14 | 0.16 |
| 59 | 10.16 | O 76% | −0.05 | 0.00 | −0.04 | −0.03 |
| 60 | 10.30 | O 66% | 0.37 | 0.22 | 0.43 | 0.34 |
| 61 | 10.49 | O 77% | −0.03 | 0.02 | −0.04 | −0.02 |
| 62 | 10.74 | O 80% | 0.23 | 0.23 | 0.34 | 0.27 |
| 63 | 10.99 | O 78% | 0.36 | 0.26 | −0.25 | 0.12 |
| 64 | 11.11 | O 89% | 0.17 | 0.05 | 0.07 | 0.10 |
| 65 | 11.27 | O 90% | 0.13 | −0.06 | −0.05 | 0.01 |
| 66 | 11.36 | O 82% | 0.33 | 0.18 | 0.05 | 0.19 |
| 67 | 11.46 | O 80% | 0.30 | 0.20 | 0.19 | 0.23 |
| 68 | 11.68 | O 83% | 0.22 | 0.43 | 0.35 | 0.33 |
| 69 | 11.72 | O 80% | 0.33 | 0.45 | 0.14 | 0.31 |
| 70 | 11.84 | O 85% | 0.39 | 0.36 | 0.24 | 0.33 |
| 71 | 12.10 | O 83% | 0.13 | 0.29 | 0.45 | 0.29 |
| 72 | 12.24 | O 68% | 0.38 | 0.49 | 0.54 | 0.47 |
| 73 | 12.41 | O 74% | 0.32 | 0.55 | 0.63 | 0.50 |
| 74 | 12.53 | O 78% | 0.31 | 0.22 | 0.20 | 0.25 |
| 75 | 12.75 | O 72% | 0.54 | 0.46 | 0.38 | 0.46 |
| 76 | 12.86 | O 81% | 1.48 | 1.11 | 0.39 | 1.00 |
| 77 | 13.35 | O 85% | 0.35 | 0.47 | 0.04 | 0.28 |
| 78 | 13.48 | O 78% | 0.77 | 0.75 | 0.32 | 0.61 |
| 79 | 13.73 | O 77% | 0.64 | 0.73 | 0.36 | 0.58 |
| 80 | 13.82 | O 70% | 0.98 | 0.63 | 0.76 | 0.79 |
| 81 | 14.15 | O 80% | 1.26 | 1.04 | 0.76 | 1.02 |
| 82 | 14.97 | O 86% | 0.60 | 0.88 | 0.44 | 0.64 |
| 83 | 16.07 | O 82% | 0.53 | 0.20 | 0.21 | 0.31 |
| 84 | 16.66 | O 72% | 0.74 | 0.26 | 0.36 | 0.45 |
| 85 | 17.44 | Be 71% | 1.22 | 0.79 | 1.28 | 1.09 |
| 86 | 17.65 | Be 71% | 1.12 | 1.42 | 1.64 | 1.39 |
| 87 | 17.81 | Be 72% | 0.90 | 0.44 | 1.32 | 0.89 |
| 88 | 18.66 | Be 78% | 1.21 | 0.88 | 1.56 | 1.22 |
| 89 | 19.04 | Be 67% | 0.66 | 1.04 | 1.23 | 0.98 |
| 90 | 19.12 | Be 66% | 0.99 | 0.94 | 1.15 | 1.03 |
| 91 | 19.25 | Be 69% | 1.09 | 0.91 | 1.04 | 1.02 |
| 92 | 19.74 | Be 72% | 0.80 | 0.62 | 1.28 | 0.90 |
| 93 | 19.78 | Be 60% | 0.87 | 0.79 | 1.14 | 0.94 |
| 94 | 19.85 | Be 67% | 0.51 | 0.82 | 1.03 | 0.79 |
| 95 | 20.20 | Be 51% | 0.63 | 0.85 | 0.93 | 0.80 |
| 96 | 20.45 | Be 66% | 0.95 | 0.63 | 1.55 | 1.04 |
| 97 | 20.58 | Be 63% | 0.85 | 0.79 | 1.28 | 0.97 |
| 98 | 21.20 | Be 51% | 0.82 | 0.68 | 0.90 | 0.80 |
| 99 | 21.33 | O 45% | 0.63 | 0.60 | 0.83 | 0.69 |
| 100 | 21.72 | Be 69% | 1.05 | 0.67 | 1.09 | 0.94 |
| 101 | 21.99 | Be 46% | 1.09 | 0.47 | 0.78 | 0.78 |
| 102 | 22.10 | Be 56% | 0.69 | 0.72 | 0.72 | 0.71 |
| 103 | 22.38 | O 45% | 0.79 | 0.56 | 0.88 | 0.74 |
| 104 | 22.46 | O 46% | 1.11 | 0.95 | 0.97 | 1.01 |
| 105 | 22.73 | O 49% | 0.97 | 0.60 | 0.91 | 0.83 |
| 106 | 23.20 | O 55% | 0.62 | 0.47 | 0.72 | 0.60 |
| 107 | 23.91 | O 53% | 0.53 | 0.48 | 0.54 | 0.52 |
| 108 | 24.00 | O 44% | 0.52 | 0.85 | 0.59 | 0.65 |
| 109 | 24.14 | O 56% | 0.68 | 0.75 | 0.58 | 0.67 |
| 110 | 25.20 | O 68% | 0.46 | 0.43 | 0.62 | 0.50 |
| 111 | 25.54 | O 67% | 0.57 | 0.37 | 0.64 | 0.53 |
| 112 | 26.07 | O 73% | 0.52 | 0.32 | 0.54 | 0.46 |
| 113 | 26.45 | O 71% | 0.46 | 0.37 | 0.34 | 0.39 |
| 114 | 26.83 | O 70% | 0.37 | 0.25 | 0.36 | 0.33 |
| 115 | 26.91 | O 69% | 0.34 | 0.19 | 0.44 | 0.32 |
| 116 | 26.96 | O 70% | 0.50 | 0.40 | 0.51 | 0.47 |
| 117 | 27.57 | O 73% | 0.48 | 0.50 | 0.41 | 0.46 |
| 118 | 28.21 | O 78% | 0.22 | 0.15 | 0.34 | 0.24 |
| 119 | 28.87 | O 84% | 0.19 | 0.16 | 0.49 | 0.28 |
| 120 | 29.26 | O 76% | 0.23 | 0.28 | 0.28 | 0.26 |
| 121 | 29.57 | O 77% | 0.40 | 0.54 | 0.31 | 0.42 |
| 122 | 29.92 | O 80% | 0.71 | 0.54 | 0.47 | 0.57 |
| 123 | 30.16 | O 79% | 0.62 | 0.34 | 0.26 | 0.41 |
| 124 | 30.64 | O 80% | 0.38 | 0.33 | 0.34 | 0.35 |
| 125 | 31.03 | O 80% | 0.47 | 0.18 | 0.34 | 0.33 |
| 126 | 31.84 | O 78% | 0.30 | 0.28 | 0.10 | 0.22 |

Over the whole mesh, with the branches numbered by frequency at each wave vector:

| Branch | Range (THz) | Mean γ | Its standard deviation | Heat capacity at 300 K (k) | Mostly |
| --- | --- | --- | --- | --- | --- |
| 1 | 0.34 to 1.22 | −1.63 | 0.63 | 0.998 | I 55% |
| 2 | 0.43 to 1.56 | −0.57 | 0.78 | 0.996 | I 52% |
| 3 | 0.70 to 1.73 | −0.09 | 0.49 | 0.995 | I 54% |
| 4 | 1.34 to 1.83 | 0.15 | 0.67 | 0.994 | I 59% |
| 5 | 1.67 to 1.98 | −0.05 | 1.08 | 0.993 | I 50% |
| 6 | 1.84 to 2.19 | −0.28 | 1.05 | 0.992 | I 41% |
| 7 | 2.01 to 2.35 | −0.67 | 0.66 | 0.990 | O 37% |
| 8 | 2.14 to 2.45 | −0.40 | 0.43 | 0.989 | O 39% |
| 9 | 2.32 to 2.60 | −0.28 | 0.31 | 0.987 | O 38% |
| 10 | 2.46 to 2.73 | −0.58 | 0.50 | 0.986 | O 43% |
| 11 | 2.56 to 2.83 | −0.45 | 0.51 | 0.984 | O 42% |
| 12 | 2.75 to 2.99 | −0.55 | 0.58 | 0.983 | O 43% |
| 13 | 2.90 to 3.10 | −0.47 | 0.36 | 0.981 | O 41% |
| 14 | 3.03 to 3.26 | −0.42 | 0.28 | 0.980 | O 45% |
| 15 | 3.12 to 3.38 | −0.31 | 0.27 | 0.978 | O 43% |
| 16 | 3.21 to 3.48 | −0.25 | 0.19 | 0.976 | O 45% |
| 17 | 3.33 to 3.55 | −0.22 | 0.19 | 0.975 | O 43% |
| 18 | 3.47 to 3.66 | −0.17 | 0.18 | 0.973 | O 45% |
| 19 | 3.56 to 3.78 | −0.09 | 0.16 | 0.972 | O 44% |
| 20 | 3.69 to 3.88 | 0.00 | 0.22 | 0.970 | O 45% |
| 21 | 3.85 to 4.08 | 0.03 | 0.15 | 0.967 | O 47% |
| 22 | 3.92 to 4.20 | 0.00 | 0.13 | 0.966 | O 47% |
| 23 | 4.07 to 4.37 | −0.01 | 0.11 | 0.963 | O 48% |
| 24 | 4.23 to 4.51 | 0.05 | 0.11 | 0.960 | O 48% |
| 25 | 4.40 to 4.67 | 0.07 | 0.13 | 0.957 | O 49% |
| 26 | 4.54 to 4.86 | 0.06 | 0.17 | 0.954 | O 46% |
| 27 | 4.71 to 4.99 | 0.20 | 0.14 | 0.952 | O 40% |
| 28 | 4.81 to 5.19 | 0.25 | 0.14 | 0.949 | O 38% |
| 29 | 4.93 to 5.36 | 0.23 | 0.15 | 0.946 | O 40% |
| 30 | 5.09 to 5.43 | 0.22 | 0.12 | 0.944 | O 47% |
| 31 | 5.28 to 5.64 | 0.21 | 0.15 | 0.940 | O 48% |
| 32 | 5.46 to 5.77 | 0.21 | 0.13 | 0.935 | O 51% |
| 33 | 5.61 to 5.97 | 0.18 | 0.13 | 0.932 | O 54% |
| 34 | 5.68 to 6.12 | 0.20 | 0.13 | 0.929 | O 54% |
| 35 | 5.90 to 6.21 | 0.24 | 0.11 | 0.925 | O 53% |
| 36 | 6.06 to 6.34 | 0.25 | 0.12 | 0.922 | O 54% |
| 37 | 6.16 to 6.45 | 0.29 | 0.12 | 0.919 | O 54% |
| 38 | 6.34 to 6.61 | 0.26 | 0.12 | 0.915 | O 56% |
| 39 | 6.47 to 6.82 | 0.33 | 0.12 | 0.911 | O 55% |
| 40 | 6.64 to 6.93 | 0.25 | 0.14 | 0.907 | O 58% |
| 41 | 6.76 to 7.09 | 0.24 | 0.15 | 0.903 | O 60% |
| 42 | 6.97 to 7.23 | 0.21 | 0.15 | 0.899 | O 65% |
| 43 | 7.16 to 7.53 | 0.19 | 0.11 | 0.895 | O 66% |
| 44 | 7.29 to 7.79 | 0.24 | 0.13 | 0.890 | O 65% |
| 45 | 7.46 to 7.89 | 0.23 | 0.13 | 0.885 | O 69% |
| 46 | 7.55 to 7.99 | 0.22 | 0.17 | 0.880 | O 70% |
| 47 | 7.79 to 8.19 | 0.26 | 0.13 | 0.874 | O 70% |
| 48 | 8.00 to 8.39 | 0.26 | 0.13 | 0.868 | O 68% |
| 49 | 8.19 to 8.53 | 0.26 | 0.13 | 0.863 | O 67% |
| 50 | 8.43 to 8.77 | 0.31 | 0.16 | 0.857 | O 72% |
| 51 | 8.67 to 8.95 | 0.33 | 0.13 | 0.850 | O 74% |
| 52 | 8.89 to 9.11 | 0.24 | 0.16 | 0.844 | O 75% |
| 53 | 9.02 to 9.39 | 0.30 | 0.15 | 0.838 | O 75% |
| 54 | 9.19 to 9.48 | 0.20 | 0.15 | 0.833 | O 74% |
| 55 | 9.32 to 9.62 | 0.30 | 0.16 | 0.828 | O 73% |
| 56 | 9.54 to 9.79 | 0.18 | 0.15 | 0.823 | O 74% |
| 57 | 9.74 to 10.00 | 0.21 | 0.14 | 0.816 | O 73% |
| 58 | 9.97 to 10.16 | 0.23 | 0.13 | 0.810 | O 74% |
| 59 | 10.08 to 10.32 | 0.15 | 0.11 | 0.806 | O 75% |
| 60 | 10.25 to 10.51 | 0.15 | 0.10 | 0.800 | O 76% |
| 61 | 10.41 to 10.68 | 0.19 | 0.08 | 0.793 | O 77% |
| 62 | 10.62 to 10.92 | 0.16 | 0.08 | 0.786 | O 78% |
| 63 | 10.77 to 11.05 | 0.19 | 0.09 | 0.781 | O 79% |
| 64 | 10.92 to 11.17 | 0.18 | 0.07 | 0.776 | O 85% |
| 65 | 11.04 to 11.34 | 0.22 | 0.09 | 0.771 | O 83% |
| 66 | 11.22 to 11.46 | 0.22 | 0.08 | 0.766 | O 80% |
| 67 | 11.37 to 11.67 | 0.32 | 0.07 | 0.758 | O 81% |
| 68 | 11.53 to 11.80 | 0.30 | 0.08 | 0.755 | O 82% |
| 69 | 11.66 to 11.91 | 0.36 | 0.08 | 0.750 | O 81% |
| 70 | 11.78 to 12.06 | 0.37 | 0.07 | 0.746 | O 79% |
| 71 | 11.90 to 12.18 | 0.34 | 0.05 | 0.741 | O 81% |
| 72 | 12.17 to 12.33 | 0.43 | 0.07 | 0.733 | O 78% |
| 73 | 12.26 to 12.52 | 0.45 | 0.08 | 0.728 | O 77% |
| 74 | 12.43 to 12.77 | 0.37 | 0.08 | 0.720 | O 76% |
| 75 | 12.61 to 12.90 | 0.39 | 0.10 | 0.715 | O 75% |
| 76 | 12.73 to 13.05 | 0.64 | 0.13 | 0.708 | O 79% |
| 77 | 13.03 to 13.32 | 0.43 | 0.18 | 0.700 | O 82% |
| 78 | 13.35 to 13.56 | 0.61 | 0.05 | 0.689 | O 77% |
| 79 | 13.56 to 13.80 | 0.59 | 0.09 | 0.680 | O 77% |
| 80 | 13.82 to 14.19 | 0.74 | 0.09 | 0.669 | O 76% |
| 81 | 14.10 to 14.39 | 0.99 | 0.07 | 0.659 | O 79% |
| 82 | 14.85 to 15.01 | 0.71 | 0.03 | 0.634 | O 85% |
| 83 | 15.96 to 16.10 | 0.34 | 0.01 | 0.594 | O 84% |
| 84 | 16.60 to 16.69 | 0.46 | 0.02 | 0.571 | O 72% |
| 85 | 17.36 to 17.53 | 1.03 | 0.03 | 0.543 | Be 70% |
| 86 | 17.62 to 17.76 | 1.33 | 0.07 | 0.534 | Be 70% |
| 87 | 17.84 to 18.08 | 0.87 | 0.06 | 0.523 | Be 75% |
| 88 | 18.65 to 18.98 | 1.06 | 0.12 | 0.495 | Be 72% |
| 89 | 18.89 to 19.15 | 1.09 | 0.07 | 0.487 | Be 69% |
| 90 | 19.10 to 19.28 | 1.06 | 0.08 | 0.481 | Be 66% |
| 91 | 19.25 to 19.51 | 0.95 | 0.05 | 0.475 | Be 69% |
| 92 | 19.68 to 19.79 | 0.96 | 0.09 | 0.462 | Be 68% |
| 93 | 19.77 to 19.90 | 0.89 | 0.07 | 0.460 | Be 69% |
| 94 | 19.83 to 20.12 | 0.84 | 0.07 | 0.455 | Be 67% |
| 95 | 20.22 to 20.47 | 0.90 | 0.06 | 0.441 | Be 57% |
| 96 | 20.46 to 20.58 | 0.94 | 0.07 | 0.437 | Be 62% |
| 97 | 20.58 to 20.89 | 0.85 | 0.06 | 0.430 | Be 58% |
| 98 | 21.20 to 21.37 | 0.75 | 0.04 | 0.412 | Be 49% |
| 99 | 21.30 to 21.61 | 0.84 | 0.08 | 0.406 | Be 48% |
| 100 | 21.62 to 21.96 | 0.82 | 0.06 | 0.397 | Be 50% |
| 101 | 21.78 to 22.12 | 0.79 | 0.03 | 0.391 | Be 51% |
| 102 | 22.09 to 22.36 | 0.78 | 0.05 | 0.383 | Be 52% |
| 103 | 22.26 to 22.57 | 0.81 | 0.06 | 0.377 | O 45% |
| 104 | 22.50 to 22.75 | 0.81 | 0.07 | 0.371 | O 47% |
| 105 | 22.72 to 23.50 | 0.71 | 0.07 | 0.355 | O 49% |
| 106 | 23.16 to 23.80 | 0.67 | 0.05 | 0.348 | O 51% |
| 107 | 23.60 to 24.06 | 0.62 | 0.04 | 0.336 | O 51% |
| 108 | 23.97 to 24.42 | 0.60 | 0.03 | 0.326 | O 53% |
| 109 | 24.17 to 25.14 | 0.57 | 0.04 | 0.315 | O 58% |
| 110 | 24.76 to 25.45 | 0.53 | 0.03 | 0.303 | O 62% |
| 111 | 25.55 to 25.87 | 0.49 | 0.02 | 0.286 | O 70% |
| 112 | 25.81 to 26.24 | 0.46 | 0.02 | 0.279 | O 72% |
| 113 | 26.09 to 26.57 | 0.44 | 0.03 | 0.272 | O 72% |
| 114 | 26.54 to 27.11 | 0.41 | 0.04 | 0.261 | O 70% |
| 115 | 26.86 to 27.58 | 0.39 | 0.02 | 0.250 | O 70% |
| 116 | 27.06 to 27.89 | 0.38 | 0.04 | 0.243 | O 72% |
| 117 | 27.57 to 28.12 | 0.36 | 0.06 | 0.236 | O 73% |
| 118 | 28.16 to 28.37 | 0.26 | 0.03 | 0.227 | O 75% |
| 119 | 28.74 to 29.10 | 0.31 | 0.01 | 0.215 | O 82% |
| 120 | 29.09 to 29.33 | 0.30 | 0.06 | 0.208 | O 78% |
| 121 | 29.29 to 29.64 | 0.39 | 0.03 | 0.203 | O 77% |
| 122 | 29.85 to 30.14 | 0.52 | 0.03 | 0.193 | O 79% |
| 123 | 30.15 to 30.45 | 0.44 | 0.02 | 0.187 | O 81% |
| 124 | 30.61 to 30.81 | 0.34 | 0.01 | 0.180 | O 80% |
| 125 | 30.99 to 31.40 | 0.36 | 0.01 | 0.171 | O 78% |
| 126 | 31.83 to 32.29 | 0.23 | 0.01 | 0.159 | O 77% |

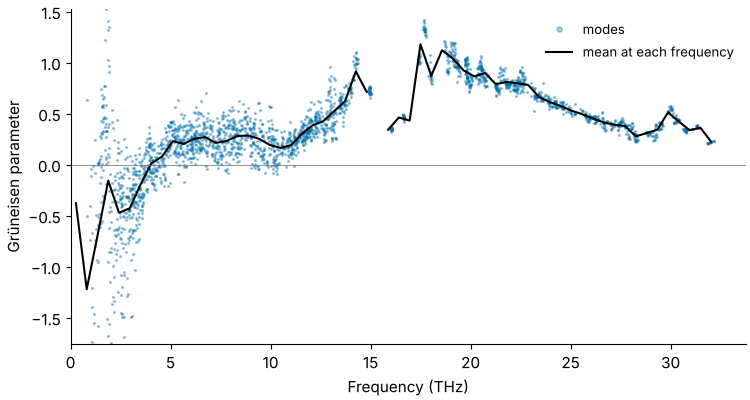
The volume Grüneisen parameters of 2,500 modes of S7 picked at random from the mesh, of which 18 lie outside the plot. A positive one softens as the crystal swells. Modes with a negative one hold 21.6% of the heat capacity at 300 K.

#### Expansion to first order

Warming at a fixed cell builds up a thermal pressure, positive in compression, whose slope with temperature is Σ c·γᵢ/V over the modes, where c is a mode's heat capacity. Letting the cell yield turns that into α = S·Σ c·γ/V. At 300 K, Cv = 2.0782 k per atom and V = 13.929 Å³ per atom, so Cv/V = 2.0599 MPa/K.

| Direction | γ, weighted by heat capacity | Thermal pressure's slope (MPa/K) | α (10⁻⁶/K) |
| --- | --- | --- | --- |
| xx | 0.211 | 0.434 | 2.17 |
| yy | 0.233 | 0.481 | 4.51 |
| zz | 0.175 | 0.361 | 2.04 |
| yz | 0.108 | 0.223 | 9.27 |
| xz | −0.012 | −0.024 | −0.80 |
| xy | 0.017 | 0.035 | 0.61 |

The first three add up to a volume coefficient of 8.7×10⁻⁶/K, and the shears are engineering strains. The tensor's principal values are −1.6, 2.2, 8.1×10⁻⁶/K. Zero-point motion alone swells the static cell by 0.79% in volume. The heat capacity at constant pressure adds T·V·α·C·α, which is 0.0018 k per atom at 300 K.

| T (K) | γ = αBV/Cv | α along a (10⁻⁶/K) | along b | along c | α volume | Volume over the static one (%) | Cp (J/(K mol of atoms)) |
| --- | --- | --- | --- | --- | --- | --- | --- |
| 30 | −0.289 | −0.21 | −0.09 | −0.63 | −0.86 | 0.793 | 1.392 |
| 40 | −0.217 | −0.43 | 0.10 | −0.83 | −1.07 | 0.792 | 2.298 |
| 50 | −0.160 | −0.58 | 0.31 | −0.93 | −1.10 | 0.791 | 3.218 |
| 75 | −0.058 | −0.66 | 0.82 | −0.97 | −0.67 | 0.789 | 5.424 |
| 100 | 0.009 | −0.47 | 1.33 | −0.87 | 0.14 | 0.788 | 7.428 |
| 125 | 0.059 | −0.16 | 1.83 | −0.67 | 1.16 | 0.790 | 9.209 |
| 150 | 0.099 | 0.20 | 2.30 | −0.39 | 2.30 | 0.794 | 10.787 |
| 200 | 0.162 | 0.93 | 3.17 | 0.35 | 4.67 | 0.811 | 13.450 |
| 250 | 0.205 | 1.61 | 3.90 | 1.14 | 6.86 | 0.840 | 15.587 |
| 300 | 0.235 | 2.17 | 4.48 | 1.85 | 8.72 | 0.879 | 17.294 |
| 350 | 0.256 | 2.62 | 4.94 | 2.44 | 10.22 | 0.927 | 18.646 |
| 400 | 0.270 | 2.98 | 5.30 | 2.91 | 11.41 | 0.981 | 19.715 |
| 450 | 0.280 | 3.26 | 5.58 | 3.29 | 12.35 | 1.040 | 20.562 |
| 500 | 0.288 | 3.49 | 5.80 | 3.59 | 13.10 | 1.104 | 21.239 |
| 600 | 0.298 | 3.82 | 6.12 | 4.03 | 14.19 | 1.241 | 22.229 |
| 700 | 0.305 | 4.04 | 6.33 | 4.32 | 14.92 | 1.387 | 22.897 |
| 800 | 0.309 | 4.19 | 6.48 | 4.53 | 15.42 | 1.539 | 23.367 |
| 900 | 0.312 | 4.30 | 6.58 | 4.67 | 15.78 | 1.695 | 23.708 |
| 1000 | 0.314 | 4.38 | 6.66 | 4.78 | 16.05 | 1.854 | 23.965 |

Under 30 K the mesh is too coarse for the few modes that count.

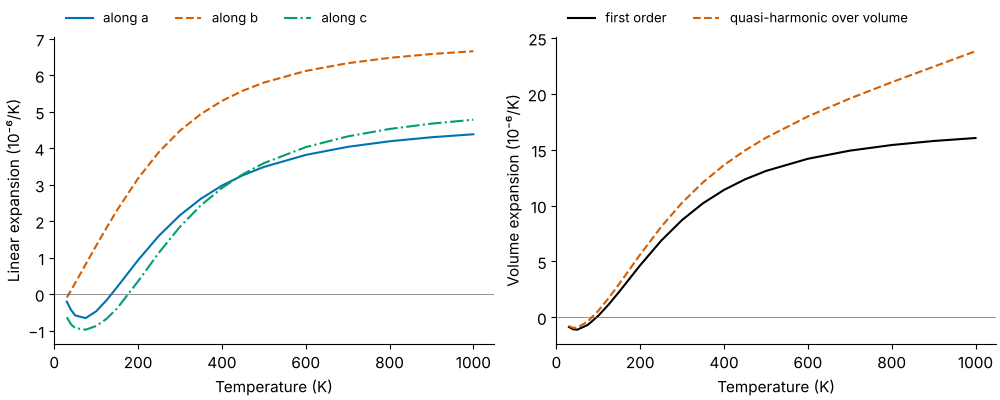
The coefficients of thermal expansion of S7, along the conventional cell's axes to first order (left) and of its volume (right). The quasi-harmonic curve ends where its least free energy leaves the volumes in the fit, or at 1,000 K.

#### The quasi-harmonic approximation over volume

At each of these volumes the cell's shape and the atoms were relaxed in the static potential, and the phonons were calculated again. Energies are in meV per atom, the static one being measured from the static minimum.

| Change (%) | Volume (Å³/atom) | Static energy | Static pressure (GPa) | Lowest mode (THz) | Mean (THz) | Phonons' free energy at 0 K | 300 K | 600 K | 900 K | In the fit |
| --- | --- | --- | --- | --- | --- | --- | --- | --- | --- | --- |
| −3.5 | 13.442 | 3.06 | 2.047 | 0.33 | 13.239 | 82.13 | 54.67 | −26.00 | −141.76 | yes |
| −2.0 | 13.651 | 0.99 | 1.145 | 0.34 | 13.150 | 81.58 | 54.09 | −26.80 | −142.84 | yes |
| −1.0 | 13.790 | 0.24 | 0.564 | 0.34 | 13.090 | 81.21 | 53.70 | −27.34 | −143.57 | yes |
| 0.0 | 13.929 | 0.00 | 0.000 | 0.34 | 13.029 | 80.83 | 53.29 | −27.90 | −144.33 | yes |
| 1.0 | 14.068 | 0.24 | −0.547 | 0.35 | 12.967 | 80.44 | 52.85 | −28.54 | −145.21 | yes |
| 2.0 | 14.208 | 0.95 | −1.077 | 0.34 | 12.904 | 80.05 | 52.42 | −29.15 | −146.04 | yes |
| 3.5 | 14.417 | 2.85 | −1.843 | 0.35 | 12.807 | 79.45 | 51.72 | −30.17 | −147.45 | yes |
| 5.0 | 14.626 | 5.74 | −2.574 | 0.35 | 12.709 | 78.84 | 50.98 | −31.26 | −148.96 | yes |
| 7.0 | 14.904 | 11.02 | −3.490 | 0.35 | 12.573 | 78.00 | 49.89 | −32.93 | −151.31 | yes |
| 9.5 | 15.252 | 19.76 | −4.524 | 0.34 | 12.399 | 76.91 | 48.29 | −35.52 | −155.00 | yes |

The static energy is fitted by a third-order Birch–Murnaghan curve, which gives the calculated pressures within 0.03 GPa, and the phonons' free energy by a parabola, which misses it at 300 K by at most 0.053 meV per atom. Their sum F is least at the equilibrium volume. There B = V·∂²F/∂V², α = (∂s/∂V)/B with s the entropy, and Cp = Cv + T·V·B·α².

| T (K) | Volume (Å³/atom) | B (GPa) | α volume (10⁻⁶/K) | The same to first order | Cp (J/(K mol of atoms)) |
| --- | --- | --- | --- | --- | --- |
| 0 | 14.0419 | 53.9 | 0.0 | 0.0 | 0.000 |
| 50 | 14.0415 | 53.8 | −0.9 | −1.1 | 3.213 |
| 75 | 14.0410 | 53.7 | −0.4 | −0.7 | 5.427 |
| 100 | 14.0410 | 53.6 | 0.6 | 0.1 | 7.438 |
| 125 | 14.0415 | 53.4 | 1.7 | 1.2 | 9.227 |
| 150 | 14.0424 | 53.2 | 3.0 | 2.3 | 10.811 |
| 200 | 14.0455 | 52.8 | 5.6 | 4.7 | 13.484 |
| 250 | 14.0501 | 52.3 | 8.1 | 6.9 | 15.627 |
| 300 | 14.0569 | 51.9 | 10.3 | 8.7 | 17.337 |
| 350 | 14.0646 | 51.4 | 12.1 | 10.2 | 18.690 |
| 400 | 14.0736 | 50.9 | 13.6 | 11.4 | 19.759 |
| 450 | 14.0836 | 50.4 | 14.9 | 12.4 | 20.608 |
| 500 | 14.0949 | 49.8 | 16.1 | 13.1 | 21.287 |
| 600 | 14.1189 | 48.8 | 18.0 | 14.2 | 22.281 |
| 700 | 14.1451 | 47.7 | 19.6 | 14.9 | 22.958 |
| 800 | 14.1741 | 46.5 | 21.0 | 15.4 | 23.440 |
| 900 | 14.2049 | 45.4 | 22.4 | 15.8 | 23.798 |
| 1000 | 14.2379 | 44.2 | 23.8 | 16.1 | 24.076 |

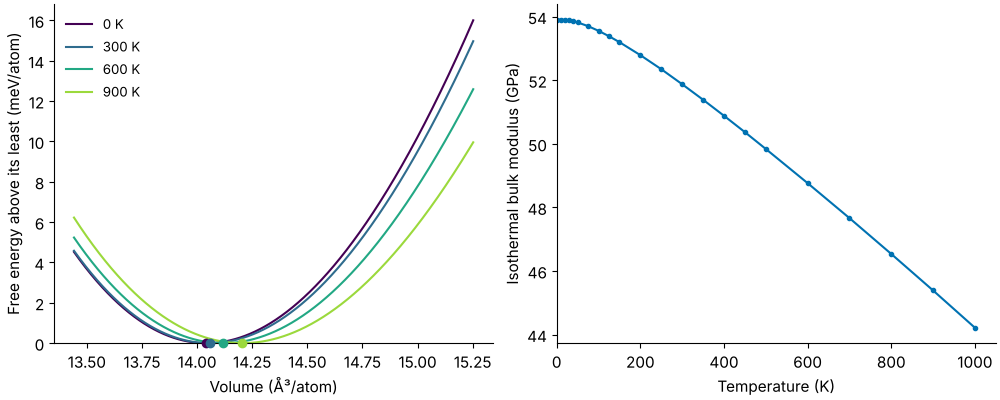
The fitted quasi-harmonic free energy of S7 against volume, each curve measured from its own lowest value, with a dot on each minimum that lies inside the range (left). The bulk modulus is the curvature at the minimum (right).

#### Error bars

The first-order calculation was repeated with a supercell of 1344 atoms, a mesh of 6×6×4 and strains of ±1.0%. Its lowest mode is 0.56 THz. At 300 K the two runs give the following.

| Run | α along a (10⁻⁶/K) | along b | along c | α volume | γ = αBV/Cv | Static B (GPa) | Cp (J/(K mol of atoms)) | Entropy (J/(K mol of atoms)) |
| --- | --- | --- | --- | --- | --- | --- | --- | --- |
| Main | 2.17 | 4.48 | 1.85 | 8.72 | 0.24 | 55.56 | 17.29 | 18.67 |
| Repeated | 2.26 | 4.14 | 1.95 | 8.57 | 0.23 | 55.55 | 17.29 | 18.67 |

The fit over volume was repeated without an outer volume.

| Fit | B (GPa) | α volume (10⁻⁶/K) |
| --- | --- | --- |
| All volumes | 51.87 | 10.27 |
| Without the smallest | 51.75 | 9.52 |
| Without the largest | 52.42 | 10.17 |

| Value | Source | Arithmetic | Change |
| --- | --- | --- | --- |
| Volume expansion, first order (10⁻⁶/K) | supercell, mesh and strain | 8.57 − 8.72 | −0.15 |
| Volume expansion, first order (10⁻⁶/K) | the two theories | 10.27 − 8.72 | 1.55 |
| Volume expansion, quasi-harmonic over volume (10⁻⁶/K) | the two theories | 8.72 − 10.27 | −1.55 |
| Volume expansion, quasi-harmonic over volume (10⁻⁶/K) | the fit's range | 9.52 − 10.27 | −0.75 |
| Grüneisen parameter, αBV/Cv | supercell, mesh and strain | 0.23 − 0.24 | −0.01 |
| Grüneisen parameter, αBV/Cv | the two theories | 1.55 × 0.0270, which is BV/Cv in 10⁶ K | 0.04 |
| Cp (J/(K mol of atoms)) | supercell, mesh and strain | 17.29 − 17.29 | 0.00 |
| Cp (J/(K mol of atoms)) | the expansion's bar | 2 × 1.56/11.89 × 0.01, which is Cp − Cv; 11.89 is the sum of the principal expansions without their signs | 0.00 |
| Vibrational entropy (J/(K mol of atoms)) | supercell, mesh and strain | 18.67 − 18.67 | 0.00 |
| Static bulk modulus (GPa) | supercell, mesh and strain | 55.55 − 55.56 | −0.01 |
| Bulk modulus, quasi-harmonic over volume (GPa) | the fit's range | 52.42 − 51.87 | 0.55 |

A value's bar is the root of the sum of the squares of its changes, and at least one in the last place that is printed.

### The polymorph's values

| At 300 K | Value | Error bar | The bar covers |
| --- | --- | --- | --- |
| Volume expansion, first order (10⁻⁶/K) | 8.7 | ±1.6 | supercell, mesh and strain; the two theories |
| Volume expansion, quasi-harmonic over volume (10⁻⁶/K) | 10.3 | ±1.7 | the two theories; the fit's range |
| Grüneisen parameter, αBV/Cv | 0.24 | ±0.04 | supercell, mesh and strain; the two theories |
| Cp (J/(K mol of atoms)) | 17.29 | ±0.01 | supercell, mesh and strain; the expansion's bar |
| Vibrational entropy (J/(K mol of atoms)) | 18.67 | ±0.01 | supercell, mesh and strain |
| Static bulk modulus (GPa) | 55.6 | ±0.1 | supercell, mesh and strain |
| Bulk modulus, quasi-harmonic over volume (GPa) | 51.9 | ±0.6 | the fit's range |
| Cp (J/(g K)) | 0.580 | ±0.001 | supercell, mesh and strain; the expansion's bar |
| Debye temperature of the hot limit, from the mean square frequency (K) | 972 | not calculated | nothing |

The linear expansion of S7 at 300 K, to first order and in 10⁻⁶/K, is:

| Run | Along a | Along b | Along c | Least principal value | Middle | Greatest |
| --- | --- | --- | --- | --- | --- | --- |
| Main | 2.2 | 4.5 | 1.8 | −1.6 | 2.2 | 8.1 |
| Repeated with other settings | 2.3 | 4.1 | 2.0 | −1.6 | 2.3 | 7.8 |

As a test, six supercells were drawn from the harmonic phonons' own distribution of displacements, with zero-point motion. This is the rms force that the harmonic constants miss in them, as a share of the whole, at the first of 100, 300 and 600 K where it passes 40%. The test's supercell is smaller than the phonons', and has harmonic constants of its own. A large share need not shift an element's mean frequency much.

| T (K) | All atoms of S7 | Be | O | V | Cu | I |
| --- | --- | --- | --- | --- | --- | --- |
| 600 | 32% | 35% | 34% | 26% | 41% | 39% |

No bar covers anharmonicity beyond the quasi-harmonic level or the functional's error. The potential has no spins, so magnetic order, its heat capacity and its coupling to the lattice are left out. For Cu in S7 41% of the rms force isn't harmonic at 600 K, so that element's motion is rough from there. No separate long-range electric term is added to the phonons, so the splitting of longitudinal from transverse optical modes is missing at Γ and rough near it. Values above room temperature assume that the phase survives.

## Thermal conductivity of the lattice of polymorph S7

The phonons here are calculated in the learned interatomic potential that was used for the structure search.

Phonons carry heat in two ways. Each mode travels as a particle until it is scattered, which gives κ = Σ c·v·v·τ/V from its heat capacity c, group velocity v and lifetime τ. Where branches lie closer together than their widths, heat also passes between them like a wave. That second part, the coherence, comes from the terms of the Green–Kubo formula that join two different branches at one wave vector, each weighted by a Lorentzian of their difference in frequency with the sum of their widths. It is negligible in simple crystals, but its share grows with temperature, and it can dominate in large or soft cells. Both need the modes' widths, and so the cubic part of the energy.

### Polymorph S7

The structure (42 atoms in the primitive cell) is at rest in the potential, and its harmonic constants come from a supercell of 3150 atoms.

#### How anharmonic it is

Six supercells were drawn at each temperature from the harmonic phonons' own distribution of displacements, with zero-point motion and without modes under 0.3 THz. The measure is the rms of the force that the harmonic constants miss, over the rms of the whole force. The test's supercell is smaller than the phonons', and has harmonic constants of its own. Perturbation theory is taken here to be rough where that passes 0.4.

| T (K) | All atoms | Be | O | V | Cu | I |
| --- | --- | --- | --- | --- | --- | --- |
| 100 | 0.193 | 0.288 | 0.195 | 0.146 | 0.203 | 0.188 |
| 300 | 0.229 | 0.284 | 0.240 | 0.191 | 0.275 | 0.235 |
| 600 | 0.318 | 0.354 | 0.336 | 0.256 | 0.413 | 0.387 |

#### Third-order force constants

Each atom of the primitive cell was moved by ±0.03 Å along each axis, together with each atom within 5.50 Å of it, in a supercell of 168 atoms. That took 76,536 supercells. From the force F on a third atom, Φ = −[F(+,+) − F(+,−) − F(−,+) + F(−,−)]/(4h²), where h is the step. The constants were kept for the 52,410 ordered sets of three atoms, the first in the primitive cell, that all lie within that range of one another. They should not depend on the order of the three, and averaging over the orders changed them by 0.32%. They should also sum to zero over any one atom, since moving the whole crystal costs nothing. The cut-off breaks that rule slightly, and restoring it changed them by 0.71%.

#### Widths

A mode decays into two others, or merges with one, at a rate given by the golden rule, and its width is that rate over 2π. The sum runs over a mesh of 100 wave vectors, of which 51 are distinct, with tetrahedra for the conservation of energy. Natural isotopes add a width that doesn't depend on temperature. Widths here are full widths in THz, and a lifetime is τ = 1/(2π × width). These are the optical modes at Γ. The rule fails for a mode that is wider than its frequency, and overstates the isotopes' width in a flat branch. No separate long-range electric term is added to the phonons, so the splitting of longitudinal from transverse optical modes is missing at Γ and rough near it.

| Mode | THz | Width at 100 K | 300 K | 600 K | From isotopes | Lifetime at 300 K (ps) |
| --- | --- | --- | --- | --- | --- | --- |
| 4 | 1.33 | 0.0087 | 0.0316 | 0.0651 | 0.0000 | 5.03 |
| 5 | 1.72 | 0.0069 | 0.0258 | 0.0536 | 0.0000 | 6.16 |
| 6 | 1.94 | 0.0065 | 0.0255 | 0.0532 | 0.0000 | 6.22 |
| 7 | 2.08 | 0.0105 | 0.0420 | 0.0881 | 0.0001 | 3.78 |
| 8 | 2.19 | 0.0101 | 0.0422 | 0.0890 | 0.0000 | 3.77 |
| 9 | 2.34 | 0.0067 | 0.0282 | 0.0595 | 0.0000 | 5.63 |
| 10 | 2.53 | 0.0108 | 0.0438 | 0.0922 | 0.0001 | 3.63 |
| 11 | 2.66 | 0.0185 | 0.0713 | 0.1486 | 0.0002 | 2.23 |
| 12 | 2.76 | 0.0212 | 0.0923 | 0.1952 | 0.0001 | 1.72 |
| 13 | 2.99 | 0.0169 | 0.0655 | 0.1374 | 0.0016 | 2.37 |
| 14 | 3.09 | 0.0189 | 0.0798 | 0.1680 | 0.0003 | 1.99 |
| 15 | 3.31 | 0.0210 | 0.0856 | 0.1809 | 0.0004 | 1.85 |
| 16 | 3.42 | 0.0160 | 0.0669 | 0.1415 | 0.0004 | 2.36 |
| 17 | 3.44 | 0.0192 | 0.0816 | 0.1729 | 0.0019 | 1.91 |
| 18 | 3.65 | 0.0136 | 0.0541 | 0.1140 | 0.0005 | 2.92 |
| 19 | 3.71 | 0.0133 | 0.0538 | 0.1134 | 0.0014 | 2.88 |
| 20 | 3.87 | 0.0223 | 0.0912 | 0.1921 | 0.0000 | 1.75 |
| 21 | 3.94 | 0.0190 | 0.0806 | 0.1707 | 0.0012 | 1.95 |
| 22 | 4.00 | 0.0165 | 0.0698 | 0.1485 | 0.0001 | 2.28 |
| 23 | 4.06 | 0.0259 | 0.1066 | 0.2246 | 0.0007 | 1.48 |
| 24 | 4.37 | 0.0193 | 0.0818 | 0.1752 | 0.0002 | 1.94 |
| 25 | 4.56 | 0.0198 | 0.0834 | 0.1789 | 0.0004 | 1.90 |
| 26 | 4.66 | 0.0230 | 0.0832 | 0.1734 | 0.0005 | 1.90 |
| 27 | 4.98 | 0.0278 | 0.0970 | 0.2009 | 0.0016 | 1.61 |
| 28 | 5.23 | 0.0266 | 0.0978 | 0.2072 | 0.0018 | 1.60 |
| 29 | 5.35 | 0.0241 | 0.0875 | 0.1840 | 0.0007 | 1.81 |
| 30 | 5.43 | 0.0264 | 0.0982 | 0.2084 | 0.0003 | 1.61 |
| 31 | 5.64 | 0.0293 | 0.1067 | 0.2245 | 0.0005 | 1.48 |
| 32 | 5.76 | 0.0364 | 0.1283 | 0.2675 | 0.0009 | 1.23 |
| 33 | 5.85 | 0.0308 | 0.1100 | 0.2303 | 0.0006 | 1.44 |
| 34 | 5.99 | 0.0339 | 0.1142 | 0.2366 | 0.0014 | 1.38 |
| 35 | 6.11 | 0.0388 | 0.1392 | 0.2907 | 0.0005 | 1.14 |
| 36 | 6.30 | 0.0376 | 0.1304 | 0.2719 | 0.0008 | 1.21 |
| 37 | 6.32 | 0.0304 | 0.0998 | 0.2057 | 0.0011 | 1.58 |
| 38 | 6.43 | 0.0384 | 0.1378 | 0.2882 | 0.0004 | 1.15 |
| 39 | 6.67 | 0.0444 | 0.1581 | 0.3326 | 0.0012 | 0.999 |
| 40 | 6.80 | 0.0585 | 0.1896 | 0.3906 | 0.0013 | 0.834 |
| 41 | 6.84 | 0.0716 | 0.2288 | 0.4743 | 0.0007 | 0.693 |
| 42 | 7.13 | 0.0533 | 0.1795 | 0.3734 | 0.0003 | 0.885 |
| 43 | 7.26 | 0.0385 | 0.1401 | 0.2972 | 0.0008 | 1.13 |
| 44 | 7.27 | 0.0556 | 0.1792 | 0.3696 | 0.0011 | 0.883 |
| 45 | 7.54 | 0.0447 | 0.1480 | 0.3093 | 0.0005 | 1.07 |
| 46 | 7.62 | 0.0480 | 0.1647 | 0.3443 | 0.0005 | 0.963 |
| 47 | 7.78 | 0.0782 | 0.2439 | 0.5045 | 0.0003 | 0.652 |
| 48 | 8.08 | 0.0503 | 0.1955 | 0.4150 | 0.0004 | 0.812 |
| 49 | 8.40 | 0.0538 | 0.1762 | 0.3703 | 0.0005 | 0.901 |
| 50 | 8.46 | 0.0503 | 0.1797 | 0.3850 | 0.0001 | 0.885 |
| 51 | 8.66 | 0.0612 | 0.2058 | 0.4336 | 0.0002 | 0.773 |
| 52 | 9.00 | 0.0843 | 0.2714 | 0.5732 | 0.0013 | 0.584 |
| 53 | 9.10 | 0.0712 | 0.2528 | 0.5325 | 0.0002 | 0.629 |
| 54 | 9.32 | 0.0697 | 0.2391 | 0.5027 | 0.0011 | 0.663 |
| 55 | 9.61 | 0.0703 | 0.2313 | 0.4849 | 0.0006 | 0.686 |
| 56 | 9.74 | 0.0533 | 0.1707 | 0.3592 | 0.0000 | 0.932 |
| 57 | 9.98 | 0.0726 | 0.2373 | 0.5051 | 0.0000 | 0.671 |
| 58 | 10.09 | 0.0640 | 0.1914 | 0.3975 | 0.0003 | 0.830 |
| 59 | 10.16 | 0.0580 | 0.1762 | 0.3668 | 0.0011 | 0.898 |
| 60 | 10.30 | 0.0593 | 0.1677 | 0.3457 | 0.0003 | 0.948 |
| 61 | 10.49 | 0.0396 | 0.1205 | 0.2571 | 0.0004 | 1.32 |
| 62 | 10.74 | 0.0674 | 0.1888 | 0.3896 | 0.0010 | 0.838 |
| 63 | 10.99 | 0.0714 | 0.1990 | 0.4170 | 0.0006 | 0.797 |
| 64 | 11.11 | 0.0708 | 0.1889 | 0.3886 | 0.0014 | 0.836 |
| 65 | 11.27 | 0.0810 | 0.2109 | 0.4362 | 0.0011 | 0.751 |
| 66 | 11.36 | 0.0583 | 0.1635 | 0.3400 | 0.0014 | 0.965 |
| 67 | 11.46 | 0.0544 | 0.1538 | 0.3230 | 0.0004 | 1.03 |
| 68 | 11.68 | 0.0888 | 0.2335 | 0.4801 | 0.0011 | 0.678 |
| 69 | 11.72 | 0.0607 | 0.1664 | 0.3499 | 0.0010 | 0.951 |
| 70 | 11.84 | 0.0651 | 0.1732 | 0.3573 | 0.0016 | 0.910 |
| 71 | 12.10 | 0.1414 | 0.3494 | 0.7023 | 0.0017 | 0.453 |
| 72 | 12.24 | 0.1065 | 0.2777 | 0.5696 | 0.0028 | 0.567 |
| 73 | 12.41 | 0.1132 | 0.2785 | 0.5605 | 0.0041 | 0.563 |
| 74 | 12.53 | 0.0988 | 0.2379 | 0.4754 | 0.0009 | 0.667 |
| 75 | 12.75 | 0.0972 | 0.2467 | 0.5050 | 0.0021 | 0.640 |
| 76 | 12.86 | 0.1230 | 0.3389 | 0.7178 | 0.0023 | 0.466 |
| 77 | 13.35 | 0.1015 | 0.2684 | 0.5569 | 0.0000 | 0.593 |
| 78 | 13.48 | 0.1008 | 0.2688 | 0.5589 | 0.0061 | 0.579 |
| 79 | 13.73 | 0.1009 | 0.2645 | 0.5499 | 0.0062 | 0.588 |
| 80 | 13.82 | 0.1145 | 0.2892 | 0.5888 | 0.0000 | 0.550 |
| 81 | 14.15 | 0.1339 | 0.3418 | 0.7037 | 0.0019 | 0.463 |
| 82 | 14.97 | 0.1550 | 0.3734 | 0.7560 | 0.0186 | 0.406 |
| 83 | 16.07 | 0.1049 | 0.2506 | 0.5046 | 0.0386 | 0.550 |
| 84 | 16.66 | 0.1046 | 0.2413 | 0.4788 | 0.0903 | 0.480 |
| 85 | 17.44 | 0.1105 | 0.3029 | 0.6312 | 0.0017 | 0.522 |
| 86 | 17.65 | 0.1256 | 0.3542 | 0.7419 | 0.0020 | 0.447 |
| 87 | 17.81 | 0.1327 | 0.3610 | 0.7392 | 0.0000 | 0.441 |
| 88 | 18.66 | 0.0939 | 0.2542 | 0.5470 | 0.0001 | 0.626 |
| 89 | 19.04 | 0.1022 | 0.2579 | 0.5415 | 0.0004 | 0.616 |
| 90 | 19.12 | 0.1091 | 0.2514 | 0.5128 | 0.0003 | 0.632 |
| 91 | 19.25 | 0.1007 | 0.2315 | 0.4733 | 0.0001 | 0.687 |
| 92 | 19.74 | 0.0832 | 0.2047 | 0.4226 | 0.0030 | 0.767 |
| 93 | 19.78 | 0.0945 | 0.2163 | 0.4368 | 0.0003 | 0.735 |
| 94 | 19.85 | 0.1133 | 0.2701 | 0.5453 | 0.0005 | 0.588 |
| 95 | 20.20 | 0.1316 | 0.3012 | 0.5991 | 0.0000 | 0.528 |
| 96 | 20.45 | 0.1190 | 0.2934 | 0.5997 | 0.0007 | 0.541 |
| 97 | 20.58 | 0.1050 | 0.2470 | 0.5010 | 0.0000 | 0.644 |
| 98 | 21.20 | 0.1840 | 0.3942 | 0.7686 | 0.0000 | 0.404 |
| 99 | 21.33 | 0.1563 | 0.2979 | 0.5643 | 0.0021 | 0.530 |
| 100 | 21.72 | 0.1381 | 0.2911 | 0.5661 | 0.0012 | 0.545 |
| 101 | 21.99 | 0.1412 | 0.2790 | 0.5310 | 0.0025 | 0.565 |
| 102 | 22.10 | 0.1301 | 0.2593 | 0.4941 | 0.0000 | 0.614 |
| 103 | 22.38 | 0.1427 | 0.2724 | 0.5120 | 0.0018 | 0.580 |
| 104 | 22.46 | 0.1709 | 0.3213 | 0.6047 | 0.0033 | 0.490 |
| 105 | 22.73 | 0.1484 | 0.3146 | 0.6113 | 0.0001 | 0.506 |
| 106 | 23.20 | 0.1596 | 0.3005 | 0.5616 | 0.0022 | 0.526 |
| 107 | 23.91 | 0.2006 | 0.3556 | 0.6497 | 0.0023 | 0.445 |
| 108 | 24.00 | 0.1729 | 0.3440 | 0.6499 | 0.0000 | 0.463 |
| 109 | 24.14 | 0.2005 | 0.3542 | 0.6464 | 0.0029 | 0.446 |
| 110 | 25.20 | 0.2222 | 0.3587 | 0.6358 | 0.0035 | 0.439 |
| 111 | 25.54 | 0.2251 | 0.3542 | 0.6210 | 0.0000 | 0.449 |
| 112 | 26.07 | 0.2112 | 0.3405 | 0.6002 | 0.0057 | 0.460 |
| 113 | 26.45 | 0.2551 | 0.4107 | 0.7225 | 0.0024 | 0.385 |
| 114 | 26.83 | 0.1422 | 0.2715 | 0.5050 | 0.0018 | 0.582 |
| 115 | 26.91 | 0.1151 | 0.2525 | 0.4871 | 0.0017 | 0.626 |
| 116 | 26.96 | 0.3260 | 0.4972 | 0.8562 | 0.0022 | 0.319 |
| 117 | 27.57 | 0.1362 | 0.2594 | 0.4799 | 0.0042 | 0.604 |
| 118 | 28.21 | 0.2229 | 0.3411 | 0.5848 | 0.0283 | 0.431 |
| 119 | 28.87 | 0.2158 | 0.3485 | 0.6092 | 0.0236 | 0.428 |
| 120 | 29.26 | 0.2882 | 0.4294 | 0.7286 | 0.0080 | 0.364 |
| 121 | 29.57 | 0.2864 | 0.4184 | 0.7026 | 0.0224 | 0.361 |
| 122 | 29.92 | 0.3408 | 0.4997 | 0.8413 | 0.0315 | 0.300 |
| 123 | 30.16 | 0.3207 | 0.4615 | 0.7692 | 0.0021 | 0.343 |
| 124 | 30.64 | 0.2434 | 0.3501 | 0.5823 | 0.0101 | 0.442 |
| 125 | 31.03 | 0.2388 | 0.3571 | 0.6010 | 0.0022 | 0.443 |
| 126 | 31.84 | 0.1949 | 0.2690 | 0.4385 | 0.0288 | 0.534 |

Over the whole mesh at 300 K, with the branches numbered by frequency and the means weighted by heat capacity:

| Branch | Mean THz | Heat capacity (kJ/(m³ K)) | Mean speed (km/s) | Mean width (THz) | Particle conductivity (mW/(m K)) |
| --- | --- | --- | --- | --- | --- |
| 1 | 1.08 | 23.3 | 0.697 | 0.0168 | 187.1 |
| 2 | 1.33 | 23.3 | 1.099 | 0.0176 | 318.2 |
| 3 | 1.51 | 23.2 | 0.789 | 0.0185 | 87.6 |
| 4 | 1.68 | 23.5 | 0.562 | 0.0220 | 30.1 |
| 5 | 1.83 | 23.4 | 0.578 | 0.0264 | 26.6 |
| 6 | 1.97 | 23.4 | 0.578 | 0.0301 | 20.0 |
| 7 | 2.14 | 23.4 | 0.607 | 0.0366 | 18.2 |
| 8 | 2.30 | 23.3 | 0.521 | 0.0401 | 10.5 |
| 9 | 2.45 | 23.3 | 0.618 | 0.0380 | 15.8 |
| 10 | 2.59 | 23.3 | 0.573 | 0.0465 | 10.6 |
| 11 | 2.71 | 23.2 | 0.523 | 0.0509 | 8.9 |
| 12 | 2.87 | 23.2 | 0.443 | 0.0524 | 6.1 |
| 13 | 2.99 | 23.2 | 0.511 | 0.0609 | 6.8 |
| 14 | 3.12 | 23.1 | 0.431 | 0.0678 | 4.2 |
| 15 | 3.24 | 23.1 | 0.474 | 0.0693 | 5.1 |
| 16 | 3.35 | 23.0 | 0.480 | 0.0699 | 5.3 |
| 17 | 3.45 | 23.0 | 0.483 | 0.0703 | 5.2 |
| 18 | 3.57 | 23.0 | 0.413 | 0.0704 | 3.9 |
| 19 | 3.67 | 22.9 | 0.451 | 0.0801 | 3.9 |
| 20 | 3.80 | 22.9 | 0.408 | 0.0932 | 2.7 |
| 21 | 3.94 | 22.8 | 0.483 | 0.0935 | 3.9 |
| 22 | 4.06 | 22.8 | 0.477 | 0.0862 | 4.0 |
| 23 | 4.20 | 22.7 | 0.536 | 0.0856 | 5.0 |
| 24 | 4.35 | 22.7 | 0.490 | 0.0826 | 4.4 |
| 25 | 4.54 | 22.6 | 0.592 | 0.0885 | 6.0 |
| 26 | 4.69 | 22.5 | 0.632 | 0.0905 | 6.8 |
| 27 | 4.83 | 22.5 | 0.570 | 0.1024 | 4.8 |
| 28 | 4.95 | 22.4 | 0.589 | 0.1027 | 5.2 |
| 29 | 5.09 | 22.3 | 0.617 | 0.1071 | 5.5 |
| 30 | 5.24 | 22.3 | 0.627 | 0.1027 | 5.8 |
| 31 | 5.41 | 22.2 | 0.673 | 0.1078 | 6.5 |
| 32 | 5.61 | 22.1 | 0.605 | 0.1150 | 4.8 |
| 33 | 5.77 | 22.0 | 0.722 | 0.1194 | 6.3 |
| 34 | 5.91 | 21.9 | 0.686 | 0.1125 | 5.9 |
| 35 | 6.06 | 21.8 | 0.619 | 0.1206 | 4.7 |
| 36 | 6.20 | 21.8 | 0.633 | 0.1284 | 4.6 |
| 37 | 6.32 | 21.7 | 0.648 | 0.1360 | 4.2 |
| 38 | 6.49 | 21.6 | 0.545 | 0.1498 | 2.9 |
| 39 | 6.66 | 21.5 | 0.536 | 0.1568 | 2.7 |
| 40 | 6.79 | 21.4 | 0.555 | 0.1631 | 2.7 |
| 41 | 6.93 | 21.3 | 0.553 | 0.1753 | 2.4 |
| 42 | 7.09 | 21.2 | 0.508 | 0.1825 | 2.1 |
| 43 | 7.27 | 21.1 | 0.541 | 0.1827 | 2.4 |
| 44 | 7.43 | 21.0 | 0.658 | 0.1848 | 3.2 |
| 45 | 7.61 | 20.9 | 0.728 | 0.1872 | 3.6 |
| 46 | 7.79 | 20.8 | 0.763 | 0.1745 | 4.3 |
| 47 | 7.99 | 20.6 | 0.754 | 0.1884 | 4.1 |
| 48 | 8.20 | 20.5 | 0.732 | 0.1831 | 4.0 |
| 49 | 8.36 | 20.4 | 0.639 | 0.1712 | 3.3 |
| 50 | 8.59 | 20.2 | 0.634 | 0.1817 | 3.2 |
| 51 | 8.79 | 20.1 | 0.517 | 0.1804 | 2.0 |
| 52 | 9.00 | 19.9 | 0.492 | 0.2122 | 1.5 |
| 53 | 9.18 | 19.8 | 0.606 | 0.1971 | 2.2 |
| 54 | 9.32 | 19.7 | 0.495 | 0.1986 | 1.6 |
| 55 | 9.49 | 19.5 | 0.526 | 0.2000 | 1.7 |
| 56 | 9.65 | 19.4 | 0.453 | 0.1926 | 1.4 |
| 57 | 9.87 | 19.3 | 0.517 | 0.1846 | 1.8 |
| 58 | 10.05 | 19.1 | 0.362 | 0.2085 | 0.8 |
| 59 | 10.18 | 19.0 | 0.448 | 0.2157 | 1.2 |
| 60 | 10.35 | 18.9 | 0.532 | 0.2052 | 1.7 |
| 61 | 10.56 | 18.7 | 0.511 | 0.1956 | 1.6 |
| 62 | 10.75 | 18.6 | 0.531 | 0.2056 | 1.6 |
| 63 | 10.91 | 18.4 | 0.524 | 0.2108 | 1.5 |
| 64 | 11.05 | 18.3 | 0.405 | 0.2221 | 0.9 |
| 65 | 11.20 | 18.2 | 0.464 | 0.2078 | 1.3 |
| 66 | 11.33 | 18.1 | 0.386 | 0.1977 | 0.9 |
| 67 | 11.54 | 17.9 | 0.431 | 0.2049 | 1.1 |
| 68 | 11.65 | 17.8 | 0.337 | 0.2084 | 0.6 |
| 69 | 11.77 | 17.7 | 0.426 | 0.2254 | 0.9 |
| 70 | 11.90 | 17.6 | 0.412 | 0.2342 | 0.8 |
| 71 | 12.04 | 17.5 | 0.416 | 0.2570 | 0.8 |
| 72 | 12.25 | 17.3 | 0.294 | 0.2649 | 0.4 |
| 73 | 12.39 | 17.2 | 0.421 | 0.2512 | 0.7 |
| 74 | 12.61 | 17.0 | 0.466 | 0.2139 | 1.1 |
| 75 | 12.76 | 16.9 | 0.371 | 0.2526 | 0.6 |
| 76 | 12.93 | 16.7 | 0.422 | 0.2953 | 0.6 |
| 77 | 13.15 | 16.5 | 0.365 | 0.2799 | 0.5 |
| 78 | 13.47 | 16.3 | 0.303 | 0.2773 | 0.3 |
| 79 | 13.69 | 16.1 | 0.394 | 0.2761 | 0.6 |
| 80 | 14.00 | 15.8 | 0.623 | 0.3213 | 1.1 |
| 81 | 14.27 | 15.6 | 0.359 | 0.3434 | 0.4 |
| 82 | 14.94 | 15.0 | 0.201 | 0.3812 | 0.1 |
| 83 | 16.04 | 14.0 | 0.182 | 0.2750 | 0.1 |
| 84 | 16.65 | 13.5 | 0.123 | 0.3123 | 0.0 |
| 85 | 17.42 | 12.8 | 0.204 | 0.3115 | 0.1 |
| 86 | 17.68 | 12.6 | 0.192 | 0.3124 | 0.1 |
| 87 | 17.98 | 12.4 | 0.312 | 0.2889 | 0.3 |
| 88 | 18.80 | 11.7 | 0.456 | 0.2735 | 0.7 |
| 89 | 19.01 | 11.5 | 0.384 | 0.2587 | 0.4 |
| 90 | 19.18 | 11.4 | 0.270 | 0.2409 | 0.2 |
| 91 | 19.37 | 11.2 | 0.375 | 0.2437 | 0.4 |
| 92 | 19.74 | 10.9 | 0.175 | 0.2325 | 0.1 |
| 93 | 19.82 | 10.8 | 0.180 | 0.2335 | 0.1 |
| 94 | 19.96 | 10.7 | 0.411 | 0.2621 | 0.4 |
| 95 | 20.38 | 10.4 | 0.359 | 0.2951 | 0.3 |
| 96 | 20.52 | 10.3 | 0.204 | 0.2781 | 0.1 |
| 97 | 20.71 | 10.2 | 0.486 | 0.2893 | 0.5 |
| 98 | 21.29 | 9.7 | 0.294 | 0.3445 | 0.2 |
| 99 | 21.46 | 9.6 | 0.356 | 0.3073 | 0.3 |
| 100 | 21.76 | 9.4 | 0.462 | 0.2991 | 0.5 |
| 101 | 21.96 | 9.2 | 0.538 | 0.2918 | 0.6 |
| 102 | 22.22 | 9.0 | 0.447 | 0.2947 | 0.4 |
| 103 | 22.42 | 8.9 | 0.481 | 0.3112 | 0.5 |
| 104 | 22.60 | 8.8 | 0.456 | 0.3143 | 0.4 |
| 105 | 23.15 | 8.4 | 1.031 | 0.3467 | 2.0 |
| 106 | 23.41 | 8.2 | 0.957 | 0.3523 | 1.5 |
| 107 | 23.83 | 7.9 | 0.754 | 0.3633 | 0.9 |
| 108 | 24.18 | 7.7 | 0.768 | 0.3496 | 0.9 |
| 109 | 24.60 | 7.4 | 1.224 | 0.3349 | 2.5 |
| 110 | 25.05 | 7.1 | 1.016 | 0.3310 | 1.4 |
| 111 | 25.72 | 6.7 | 0.458 | 0.3738 | 0.3 |
| 112 | 25.99 | 6.6 | 0.581 | 0.3697 | 0.4 |
| 113 | 26.29 | 6.4 | 0.669 | 0.3464 | 0.6 |
| 114 | 26.76 | 6.1 | 0.865 | 0.3564 | 0.8 |
| 115 | 27.22 | 5.9 | 0.865 | 0.3250 | 0.9 |
| 116 | 27.52 | 5.7 | 0.825 | 0.3046 | 0.9 |
| 117 | 27.85 | 5.6 | 0.910 | 0.3283 | 1.0 |
| 118 | 28.26 | 5.4 | 0.311 | 0.3668 | 0.1 |
| 119 | 28.84 | 5.1 | 0.383 | 0.3967 | 0.1 |
| 120 | 29.20 | 4.9 | 0.374 | 0.3798 | 0.1 |
| 121 | 29.49 | 4.8 | 0.462 | 0.4162 | 0.2 |
| 122 | 29.97 | 4.6 | 0.458 | 0.5148 | 0.1 |
| 123 | 30.31 | 4.4 | 0.479 | 0.4699 | 0.2 |
| 124 | 30.73 | 4.2 | 0.275 | 0.4405 | 0.1 |
| 125 | 31.26 | 4.0 | 0.520 | 0.3441 | 0.2 |
| 126 | 32.00 | 3.7 | 0.599 | 0.3262 | 0.3 |

The heat capacity comes to 2.06 MJ/(m³ K), and the last column to 0.962 W/(m K). The mean mode moves at 0.53 km/s and has a width of 0.17 THz, against a mean spacing between branches of 32.29/126 = 0.26 THz. Weighted by the particle conductivity, the median speed is 1.93 km/s, the median lifetime 13 ps and the median mean free path 26 nm.

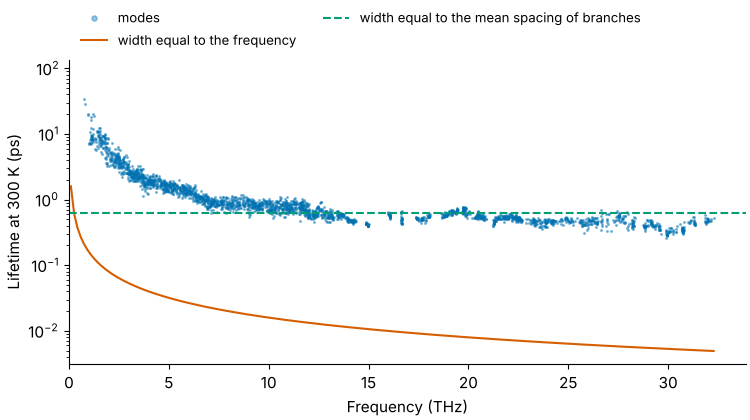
The lifetimes at 300 K of 2,500 modes of S7, picked at random from the mesh's distinct wave vectors. Modes below the dashed line overlap their neighbours, as do some above it where branches crowd. Below the solid line a mode would hardly oscillate, and none of those drawn lies there.

#### The conductivity

Conductivities are in W/(m K). x, y and z are the Cartesian axes in which the conventional cell's unit vectors are a = (1.000, 0.000, 0.000), b = (−0.033, 0.999, 0.000), c = (−0.007, −0.022, 1.000).

| T (K) | xx | yy | zz | yz | xz | xy | Mean as particles | Mean between branches | Mean in total | Width ÷ frequency, capped at 100%, mean by heat capacity |
| --- | --- | --- | --- | --- | --- | --- | --- | --- | --- | --- |
| 50 | 8.196 | 8.800 | 8.190 | −0.223 | −0.018 | 0.339 | 8.382 | 0.014 | 8.396 | 0.2% |
| 100 | 3.262 | 3.450 | 3.215 | −0.115 | −0.012 | 0.128 | 3.213 | 0.096 | 3.309 | 0.5% |
| 150 | 2.173 | 2.272 | 2.169 | −0.084 | −0.011 | 0.084 | 2.003 | 0.202 | 2.205 | 0.9% |
| 200 | 1.733 | 1.802 | 1.750 | −0.073 | −0.007 | 0.063 | 1.463 | 0.298 | 1.761 | 1.2% |
| 300 | 1.382 | 1.434 | 1.413 | −0.067 | −0.001 | 0.040 | 0.962 | 0.447 | 1.410 | 1.9% |
| 400 | 1.246 | 1.295 | 1.278 | −0.065 | 0.003 | 0.028 | 0.723 | 0.550 | 1.273 | 2.5% |
| 500 | 1.178 | 1.224 | 1.208 | −0.064 | 0.006 | 0.021 | 0.580 | 0.623 | 1.203 | 3.1% |
| 600 | 1.137 | 1.182 | 1.165 | −0.063 | 0.008 | 0.016 | 0.485 | 0.676 | 1.161 | 3.7% |
| 750 | 1.100 | 1.144 | 1.126 | −0.060 | 0.010 | 0.013 | 0.390 | 0.733 | 1.123 | 4.7% |
| 900 | 1.079 | 1.121 | 1.101 | −0.058 | 0.011 | 0.011 | 0.326 | 0.774 | 1.100 | 5.6% |

At 300 K the principal values are 1.34, 1.39 and 1.50, and the terms between branches give 32% of the mean. From 300 to 600 K the mean goes as T to the power −0.28, where particles with a classical heat capacity would give −1. The value at 50 K hangs on few modes, and is the least sure.

With the heat capacity C, the mean conductivity gives the diffusivity κ/C, which sets how fast a change of temperature spreads, and the effusivity √(κC), which sets how much heat a surface takes up.

| T (K) | κ (W/(m K)) | C (MJ/(m³ K)) | Diffusivity (mm²/s) | Effusivity (W √s/(m² K)) |
| --- | --- | --- | --- | --- |
| 100 | 3.31 | 0.885 | 3.74 | 1710 |
| 300 | 1.41 | 2.06 | 0.685 | 1700 |
| 600 | 1.16 | 2.64 | 0.440 | 1750 |

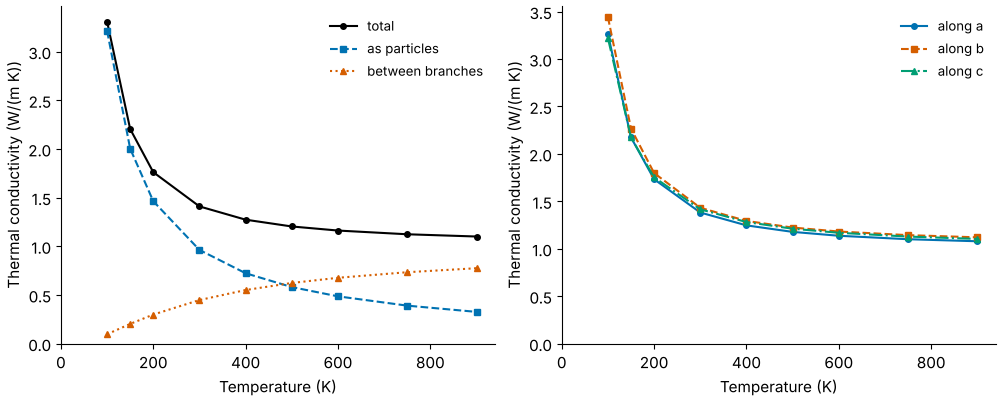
The lattice's thermal conductivity of S7, from the first run (on a mesh, with Lorentzian lines), as the mean over directions with its two parts (left), and in total along the conventional cell's axes (right).

#### Which phonons carry it

| Frequency (THz) | Particle conductivity at 300 K (mW/(m K)) |
| --- | --- |
| 0.00 to 1.61 | 601.3 |
| 1.61 to 3.23 | 150.6 |
| 3.23 to 4.84 | 58.0 |
| 4.84 to 6.46 | 56.0 |
| 6.46 to 8.07 | 29.0 |
| 8.07 to 9.69 | 20.8 |
| 9.69 to 11.30 | 13.1 |
| 11.30 to 12.91 | 8.0 |
| 12.91 to 14.53 | 3.2 |
| 14.53 to 16.14 | 0.2 |
| 16.14 to 17.76 | 0.3 |
| 17.76 to 19.37 | 1.9 |
| 19.37 to 20.99 | 1.7 |
| 20.99 to 22.60 | 2.7 |
| 22.60 to 24.21 | 5.0 |
| 24.21 to 25.83 | 4.6 |
| 25.83 to 27.44 | 3.0 |
| 27.44 to 29.06 | 1.9 |
| 29.06 to 30.67 | 0.6 |
| 30.67 to 32.28 | 0.6 |

| Mean free path up to (nm) | Share of the particle conductivity |
| --- | --- |
| 0.24 | 0.6% |
| 0.48 | 3.8% |
| 0.96 | 11.2% |
| 1.9 | 21.8% |
| 3.9 | 30.3% |
| 7.7 | 37.4% |
| 15 | 44.6% |
| 31 | 51.9% |
| 62 | 72.8% |
| 124 | 94.2% |

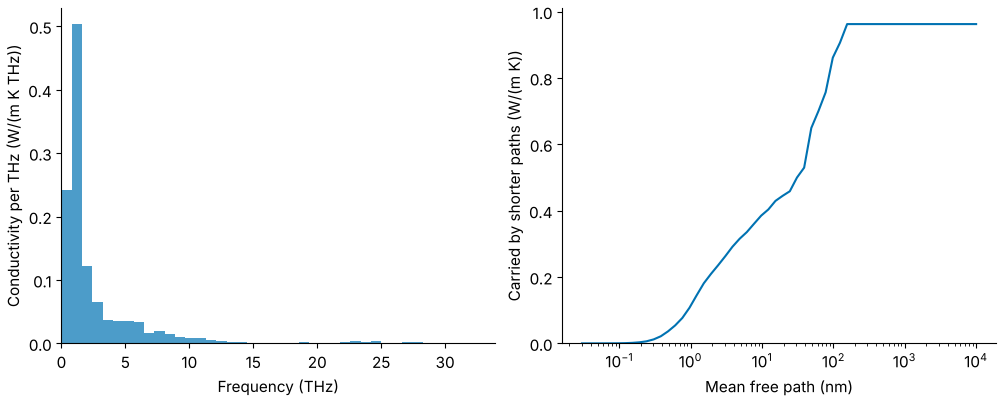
Which phonons of S7 carry the particle part of the conductivity at 300 K, by frequency (left) and accumulated over mean free path (right). Half of it comes from under 1.2 THz, and half from paths shorter than 26 nm.

Walls a distance L apart add a rate of about v/L to each mode. This is the mean conductivity with them, taking the terms between branches as unchanged, beside that of an isotopically pure crystal.

| T (K) | Large crystal | L = 10 nm | L = 30 nm | L = 100 nm | L = 1,000 nm | No isotopes |
| --- | --- | --- | --- | --- | --- | --- |
| 100 | 3.31 | 0.728 | 1.15 | 1.74 | 2.88 | 3.33 |
| 300 | 1.41 | 0.863 | 1.02 | 1.19 | 1.38 | 1.41 |
| 600 | 1.16 | 0.948 | 1.03 | 1.10 | 1.15 | 1.16 |

#### Convergence

At 300 K, as means over directions in W/(m K):

| Run | Wave vectors | Range of the constants (Å) | As particles | Between branches | Total |
| --- | --- | --- | --- | --- | --- |
| Main | 100 | 5.50 | 0.962 | 0.447 | 1.410 |
| Coarser mesh | 48 | 5.50 | 0.776 | 0.450 | 1.226 |
| Coarser mesh and shorter range | 48 | 4.51 | 0.739 | 0.449 | 1.188 |

The runs' differences give an error bar on the mean at 300 K. Where the finer mesh gives more, what a mesh misses is taken to go as its spacing.

| Source | Arithmetic | Change (W/(m K)) |
| --- | --- | --- |
| Mesh, carried on to an endless one | (1.410 − 1.226)/(∛(100/48) − 1) | 0.664 |
| Range of the constants | 1.188 − 1.226 | −0.038 |

The root of the sum of their squares is 0.665 W/(m K).

A finite mesh misses the longest sound waves, and relaxation times treat collisions that keep the crystal momentum as if they resisted the flow. Both tend to make the value too low, and leaving out four-phonon scattering and defects makes it too high.

### The polymorph's values

At 300 K the mean is 1.4 ± 0.7 W/(m K). That bar is the mean's alone, and covers the mesh and the range of the third-order constants, but those constants weren't tested against DFT for S7. It doesn't cover the harmonic supercell's size, four-phonon scattering, the shift of frequencies with temperature or defects, which may matter more.

At 300 K S7 conducts 1.38, 1.43 and 1.42 W/(m K) along its conventional axes a, b and c. Half of its particle part comes from mean free paths under 26 nm, and grains of 30 nm would bring the mean down to 1.02 W/(m K).

In S7 a coarser mesh changes the value at 300 K by −13%, so it isn't converged to better than that. The potential has no spins, so magnetic order, its heat capacity and its coupling to the lattice are left out. For Cu in S7 41% of the rms force isn't harmonic at 600 K, so that element's motion is rough from there. No separate long-range electric term is added to the phonons, so the splitting of longitudinal from transverse optical modes is missing at Γ and rough near it. The values are for a perfect crystal, and assume that the phase survives at each temperature.



## Inelastic neutron scattering of polymorph S7

The phonons here are calculated in the learned interatomic potential that was used for the structure search.

A neutron that creates a phonon loses that phonon's energy, so the scattering at each momentum transfer Q maps the spectrum. For one mode of angular frequency ω and eigenvector e, the strength is |Σ b·exp(−Q·U·Q/2)·(Q·e)/√m|²·(n + 1)·ħ/(2ω). Σ runs over the primitive cell's N atoms, b is the natural element's coherent scattering length in pymatgen's table, U the atom's mean square displacement, m its mass and n the mode's occupation. The dynamical matrix is taken at Q with the atoms' positions in its phases, so e already holds the phase factor through which the atoms interfere. S(Q, E) is the sum of the strengths in an energy bin, averaged over the directions of Q, and divided by N and by the bin's width. Modes under 0.1 THz are left out.

### Polymorph S7

The phonons are the learned potential's, from a supercell of 3150 atoms. In each of 40 shells of Q, 0.25 1/Å thick, 100 vectors were drawn at random. The table gives S(Q, E) in thousandths of fm² per meV and atom, averaged over ranges of Q in 1/Å. Empty rows are skipped. Below the optical modes the scattering comes from few of the vectors, and is the least sure. Warming fills the low modes, but its thermal factor also weakens every one-phonon line, so the warm spectrum can lie under the cold one at high energies.

| Energy (meV) | 20 K, Q 0 to 2 | 20 K, Q 2 to 4 | 20 K, Q 4 to 6 | 20 K, Q 6 to 8 | 20 K, Q 8 to 10 | 300 K, Q 2 to 10 |
| --- | --- | --- | --- | --- | --- | --- |
| 0.0 to 2.6 | 0.5 | 2.0 | 13.7 | 11.5 | 27.1 | 95.9 |
| 2.6 to 5.2 | 2.1 | 12.7 | 43.3 | 61.1 | 91.5 | 187.9 |
| 5.2 to 7.9 | 2.7 | 24.5 | 68.8 | 112.9 | 170.2 | 252.9 |
| 7.9 to 10.5 | 2.7 | 28.6 | 79.8 | 130.3 | 197.3 | 226.2 |
| 10.5 to 13.1 | 3.1 | 31.4 | 83.3 | 138.6 | 202.9 | 195.6 |
| 13.1 to 15.7 | 3.7 | 29.6 | 83.4 | 142.9 | 212.1 | 174.7 |
| 15.7 to 18.3 | 2.5 | 19.7 | 58.5 | 95.4 | 143.0 | 106.3 |
| 18.3 to 21.0 | 1.8 | 16.8 | 47.0 | 83.9 | 119.8 | 81.5 |
| 21.0 to 23.6 | 1.5 | 13.7 | 37.8 | 63.9 | 97.0 | 60.5 |
| 23.6 to 26.2 | 1.7 | 14.3 | 41.3 | 69.9 | 99.3 | 59.5 |
| 26.2 to 28.8 | 1.7 | 12.2 | 38.1 | 61.4 | 97.7 | 51.8 |
| 28.8 to 31.4 | 1.5 | 11.7 | 32.3 | 52.2 | 80.5 | 41.3 |
| 31.4 to 34.1 | 1.2 | 9.2 | 27.6 | 42.9 | 64.7 | 33.0 |
| 34.1 to 36.7 | 1.3 | 8.8 | 25.5 | 39.9 | 62.5 | 30.3 |
| 36.7 to 39.3 | 1.5 | 9.3 | 27.9 | 44.7 | 67.6 | 31.2 |
| 39.3 to 41.9 | 1.4 | 8.6 | 25.0 | 39.6 | 63.8 | 28.4 |
| 41.9 to 44.5 | 1.5 | 7.6 | 25.0 | 38.1 | 61.7 | 27.1 |
| 44.5 to 47.2 | 2.0 | 9.6 | 27.6 | 45.2 | 71.3 | 29.6 |
| 47.2 to 49.8 | 2.0 | 9.5 | 29.1 | 46.6 | 76.9 | 31.7 |
| 49.8 to 52.4 | 1.4 | 6.7 | 20.9 | 32.7 | 53.7 | 22.7 |
| 52.4 to 55.0 | 1.1 | 6.0 | 18.5 | 29.7 | 48.9 | 21.0 |
| 55.0 to 57.6 | 0.9 | 4.1 | 13.7 | 20.7 | 35.2 | 14.8 |
| 57.6 to 60.3 | 0.7 | 3.2 | 9.5 | 16.0 | 25.7 | 11.0 |
| 60.3 to 62.9 | 0.5 | 1.7 | 4.5 | 7.8 | 13.3 | 5.5 |
| 65.5 to 68.1 | 0.4 | 2.1 | 5.2 | 9.3 | 14.9 | 6.0 |
| 68.1 to 70.8 | 0.5 | 2.1 | 4.9 | 8.4 | 14.2 | 5.6 |
| 70.8 to 73.4 | 1.2 | 9.3 | 19.6 | 36.3 | 49.2 | 23.2 |
| 73.4 to 76.0 | 0.6 | 5.0 | 10.9 | 20.3 | 28.5 | 13.0 |
| 76.0 to 78.6 | 0.9 | 5.9 | 13.9 | 27.7 | 36.7 | 17.1 |
| 78.6 to 81.2 | 1.3 | 9.6 | 23.3 | 42.9 | 61.3 | 27.8 |
| 81.2 to 83.9 | 1.6 | 11.7 | 26.0 | 52.6 | 69.8 | 32.1 |
| 83.9 to 86.5 | 1.4 | 10.5 | 22.7 | 44.7 | 58.2 | 27.4 |
| 86.5 to 89.1 | 0.8 | 5.2 | 12.1 | 22.6 | 32.9 | 14.4 |
| 89.1 to 91.7 | 0.8 | 7.1 | 15.5 | 29.0 | 40.0 | 18.2 |
| 91.7 to 94.3 | 0.7 | 6.3 | 15.4 | 27.9 | 39.7 | 17.5 |
| 94.3 to 97.0 | 0.4 | 2.9 | 7.4 | 12.7 | 19.3 | 8.3 |
| 97.0 to 99.6 | 0.3 | 3.0 | 7.6 | 14.6 | 20.8 | 9.0 |
| 99.6 to 102.2 | 0.3 | 2.8 | 6.1 | 11.6 | 16.4 | 7.2 |
| 102.2 to 104.8 | 0.2 | 1.6 | 4.0 | 7.0 | 10.5 | 4.4 |
| 104.8 to 107.4 | 0.2 | 1.6 | 4.5 | 8.2 | 11.9 | 5.0 |
| 107.4 to 110.1 | 0.3 | 1.9 | 4.6 | 8.8 | 12.4 | 5.2 |
| 110.1 to 112.7 | 0.2 | 1.6 | 3.8 | 7.1 | 9.8 | 4.1 |
| 112.7 to 115.3 | 0.2 | 1.8 | 4.4 | 8.0 | 11.3 | 4.5 |
| 115.3 to 117.9 | 0.3 | 1.6 | 3.6 | 7.2 | 10.5 | 4.1 |
| 117.9 to 120.5 | 0.3 | 1.5 | 2.6 | 6.2 | 7.9 | 3.2 |
| 120.5 to 123.2 | 0.5 | 2.5 | 4.5 | 10.4 | 13.5 | 5.6 |
| 123.2 to 125.8 | 0.5 | 2.2 | 4.1 | 9.3 | 11.9 | 4.8 |
| 125.8 to 128.4 | 0.2 | 0.9 | 2.2 | 4.7 | 6.4 | 2.5 |
| 128.4 to 131.0 | 0.2 | 0.9 | 1.9 | 4.1 | 5.2 | 2.1 |
| 131.0 to 133.6 | 0.2 | 1.2 | 1.9 | 5.3 | 6.4 | 2.5 |

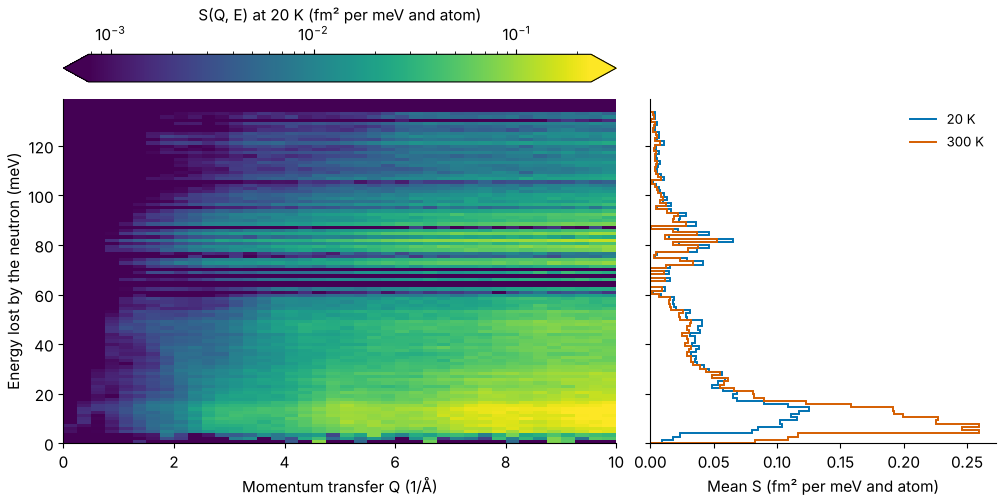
The coherent one-phonon scattering by a powder of S7 at 20 K (left, on a logarithmic scale), and its mean over Q from 2 to 10 1/Å at two temperatures (right). The speckle comes from sampling 100 vectors in each shell of Q.

These are the peaks of the mean spectrum at 20 K. A peak is a bin, 1.31 meV wide, that stands over three combined standard errors above the dip between it and any higher one. The search starts after the first bin that lies wholly above 0.1 THz, and at most the ten highest are listed.

| Energy (meV) | THz | S (fm² per meV and atom) | Standard error of S over ten batches of directions |
| --- | --- | --- | --- |
| 13.8 | 3.33 | 0.1252 | ±0.0014 |
| 25.5 | 6.18 | 0.0587 | ±0.0007 |
| 28.2 | 6.81 | 0.0564 | ±0.0010 |
| 38.7 | 9.35 | 0.0385 | ±0.0007 |
| 49.1 | 11.88 | 0.0406 | ±0.0007 |
| 72.7 | 17.58 | 0.0416 | ±0.0007 |
| 79.3 | 19.17 | 0.0463 | ±0.0008 |
| 81.9 | 19.80 | 0.0656 | ±0.0011 |
| 84.5 | 20.43 | 0.0462 | ±0.0008 |
| 88.4 | 21.38 | 0.0357 | ±0.0007 |

### Limits

As a test, six supercells were drawn from the harmonic phonons' own distribution of displacements, with zero-point motion. This is the rms force that the harmonic constants miss in them, as a share of the whole, at the first of 100, 300 and 600 K where it passes 40%. The test's supercell is smaller than the phonons', and has harmonic constants of its own. A large share need not shift an element's mean frequency much.

| T (K) | All atoms of S7 | Be | O | V | Cu | I |
| --- | --- | --- | --- | --- | --- | --- |
| 600 | 32% | 35% | 34% | 26% | 41% | 39% |

The bars cover the sampling alone. Incoherent scattering, absorption, scattering by several phonons and the modes' widths are left out, as is which Q and E an instrument can reach. For Cu in S7 41% of the rms force isn't harmonic at 600 K, so that element's motion is rough from there. No separate long-range electric term is added to the phonons, so the splitting of longitudinal from transverse optical modes is missing at Γ and rough near it. The potential has no spins, and magnetic scattering is left out.

## Powder patterns and thermal motion of polymorph S7

DFT here is VASP in r²SCAN+rVV10.

The phonons here are calculated in the learned interatomic potential that was used for the structure search.

A powder pattern is how a laboratory would recognise the phase. The lines' places follow from the cell by Bragg's law, λ = 2d sin θ, and their strengths from the structure factor F = Σ f·exp(−2π² g·U·g)·exp(2πi g·r), summed over the atoms. Here g is the reciprocal vector of length 1/d, r an atom's place, U its tensor of mean square displacements, and f its scattering strength. For X-rays f starts at the atomic number and falls with sin θ/λ, and for neutrons it's a fixed length, which doesn't grow with the atomic number. Both come from standard tables for neutral, natural atoms. The wavelength is set to λ = 1.5406 Å (copper Kα₁) throughout.

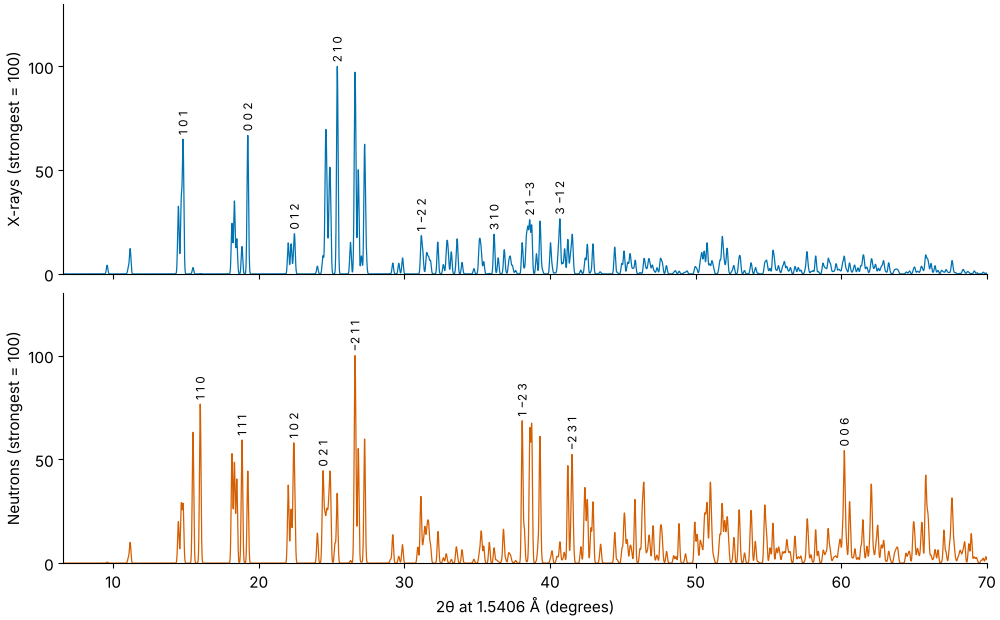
The calculated powder pattern of S7, for X-rays (top) and neutrons (bottom). Lines are given a full width of 0.12°, and some strong peaks are labelled, in the conventional cell of S7, by the reflection that adds the most at their top.

### Polymorph S7

DFT's static cell, in P1, has a = 7.897, b = 7.982 and c = 9.189 Å, with α = 91.4°, β = 90.4° and γ = 91.8°. The thermal strain comes from the learned potential's phonons in twelve strained cells. To first order it is the elastic compliance times Σ E·γ/V, where E is a mode's energy with its zero-point part, γ its Grüneisen tensor and V the volume. At 300 K that gives 0.25%, 0.32% and 0.30% along a, b and c. The cell then has a = 7.917, b = 8.008 and c = 9.217 Å, with α = 91.3°, β = 90.4° and γ = 91.8°, which is 0.9% larger in volume. The fractional coordinates are left as DFT's.

#### Thermal motion

An atom of mass m has U = Σ E·e·e*/(m·ω²), averaged over the mesh's wave vectors and summed over the branches, where E is a mode's energy with its zero-point part and e the atom's part of its eigenvector. These come from the learned potential's harmonic phonons, on a mesh of 8×8×6. A finite mesh misses a little of the longest waves' motion. At 300 K the distinct sites have the following, in Å², with B = 8π²U for the mean.

| Element and Wyckoff letter | x | y | z | Least U | Middle | Greatest | Mean U | B |
| --- | --- | --- | --- | --- | --- | --- | --- | --- |
| Be a | 0.2524 | 0.1165 | 0.5173 | 0.0073 | 0.0084 | 0.0099 | 0.0085 | 0.67 |
| Be a | 0.7166 | 0.9258 | 0.4866 | 0.0072 | 0.0082 | 0.0094 | 0.0083 | 0.65 |
| Be a | 0.9915 | 0.5085 | 0.7459 | 0.0068 | 0.0075 | 0.0102 | 0.0082 | 0.65 |
| Be a | 0.5834 | 0.2466 | 0.0003 | 0.0071 | 0.0079 | 0.0094 | 0.0081 | 0.64 |
| Be a | 0.4070 | 0.7855 | 0.9798 | 0.0068 | 0.0079 | 0.0101 | 0.0083 | 0.65 |
| Be a | 0.0065 | 0.5452 | 0.2533 | 0.0070 | 0.0076 | 0.0126 | 0.0091 | 0.72 |
| O a | 0.8635 | 0.4442 | 0.3565 | 0.0056 | 0.0083 | 0.0168 | 0.0102 | 0.81 |
| O a | 0.1202 | 0.6706 | 0.3517 | 0.0077 | 0.0108 | 0.0224 | 0.0136 | 1.08 |
| O a | 0.6062 | 0.1437 | 0.1477 | 0.0067 | 0.0149 | 0.0194 | 0.0137 | 1.08 |
| O a | 0.3711 | 0.8888 | 0.1289 | 0.0074 | 0.0132 | 0.0215 | 0.0140 | 1.11 |
| O a | 0.7870 | 0.1158 | 0.4664 | 0.0058 | 0.0170 | 0.0193 | 0.0141 | 1.11 |
| O a | 0.1629 | 0.9426 | 0.5443 | 0.0059 | 0.0172 | 0.0340 | 0.0190 | 1.50 |
| O a | 0.1095 | 0.2557 | 0.4768 | 0.0062 | 0.0113 | 0.0179 | 0.0118 | 0.93 |
| O a | 0.8526 | 0.7820 | 0.5082 | 0.0064 | 0.0126 | 0.0169 | 0.0120 | 0.95 |
| O a | 0.6365 | 0.1356 | 0.8545 | 0.0059 | 0.0083 | 0.0122 | 0.0088 | 0.69 |
| O a | 0.3459 | 0.8922 | 0.8405 | 0.0056 | 0.0073 | 0.0133 | 0.0087 | 0.69 |
| O a | 0.8601 | 0.3764 | 0.6629 | 0.0062 | 0.0090 | 0.0112 | 0.0088 | 0.69 |
| O a | 0.1185 | 0.6308 | 0.6614 | 0.0056 | 0.0083 | 0.0115 | 0.0085 | 0.67 |
| O a | 0.0726 | 0.3696 | 0.8563 | 0.0061 | 0.0075 | 0.0156 | 0.0097 | 0.77 |
| O a | 0.9103 | 0.6527 | 0.8536 | 0.0059 | 0.0082 | 0.0158 | 0.0100 | 0.79 |
| O a | 0.5848 | 0.9199 | 0.6181 | 0.0063 | 0.0155 | 0.0206 | 0.0141 | 1.12 |
| O a | 0.3636 | 0.1678 | 0.6592 | 0.0067 | 0.0104 | 0.0169 | 0.0114 | 0.90 |
| O a | 0.3876 | 0.2997 | 0.9916 | 0.0055 | 0.0186 | 0.0217 | 0.0153 | 1.21 |
| O a | 0.5994 | 0.7329 | 0.9804 | 0.0056 | 0.0184 | 0.0236 | 0.0159 | 1.25 |
| O a | 0.7147 | 0.4077 | 0.9878 | 0.0060 | 0.0140 | 0.0223 | 0.0141 | 1.11 |
| O a | 0.2765 | 0.6223 | 0.9684 | 0.0060 | 0.0123 | 0.0259 | 0.0148 | 1.16 |
| O a | 0.3680 | 0.1145 | 0.3666 | 0.0062 | 0.0091 | 0.0190 | 0.0114 | 0.90 |
| O a | 0.6261 | 0.8609 | 0.3308 | 0.0058 | 0.0076 | 0.0137 | 0.0090 | 0.71 |
| O a | 0.8697 | 0.6517 | 0.1613 | 0.0059 | 0.0098 | 0.0107 | 0.0088 | 0.69 |
| O a | 0.1303 | 0.4172 | 0.1698 | 0.0063 | 0.0085 | 0.0154 | 0.0101 | 0.80 |
| V a | 0.7680 | 0.6142 | 0.9947 | 0.0046 | 0.0061 | 0.0066 | 0.0058 | 0.46 |
| V a | 0.2207 | 0.4221 | 0.9932 | 0.0047 | 0.0055 | 0.0071 | 0.0058 | 0.45 |
| V a | 0.4961 | 0.0007 | 0.2425 | 0.0048 | 0.0053 | 0.0100 | 0.0067 | 0.53 |
| V a | 0.0661 | 0.7570 | 0.5124 | 0.0054 | 0.0054 | 0.0083 | 0.0064 | 0.50 |
| V a | 0.8997 | 0.2942 | 0.4886 | 0.0044 | 0.0060 | 0.0063 | 0.0056 | 0.44 |
| V a | 0.4821 | 0.0293 | 0.7432 | 0.0046 | 0.0051 | 0.0076 | 0.0058 | 0.46 |
| Cu a | 0.8666 | 0.2274 | 0.8415 | 0.0057 | 0.0084 | 0.0115 | 0.0085 | 0.67 |
| Cu a | 0.1137 | 0.7986 | 0.8340 | 0.0059 | 0.0090 | 0.0100 | 0.0083 | 0.65 |
| Cu a | 0.2788 | 0.3095 | 0.2952 | 0.0067 | 0.0124 | 0.0254 | 0.0148 | 1.17 |
| Cu a | 0.7137 | 0.6355 | 0.3329 | 0.0058 | 0.0083 | 0.0115 | 0.0085 | 0.67 |
| I a | 0.9950 | 0.0178 | 0.0162 | 0.0076 | 0.0136 | 0.0152 | 0.0121 | 0.96 |
| I a | 0.4679 | 0.5043 | 0.4641 | 0.0082 | 0.0191 | 0.0263 | 0.0179 | 1.41 |

| T (K) | Mean U of Be | Mean U of O | Mean U of V | Mean U of Cu | Mean U of I |
| --- | --- | --- | --- | --- | --- |
| 0 | 0.0038 | 0.0038 | 0.0015 | 0.0021 | 0.0020 |
| 100 | 0.0048 | 0.0055 | 0.0025 | 0.0039 | 0.0053 |
| 200 | 0.0065 | 0.0085 | 0.0042 | 0.0069 | 0.0101 |
| 300 | 0.0084 | 0.0120 | 0.0060 | 0.0100 | 0.0150 |
| 400 | 0.0105 | 0.0156 | 0.0079 | 0.0133 | 0.0199 |
| 600 | 0.0149 | 0.0228 | 0.0116 | 0.0198 | 0.0298 |
| 900 | 0.0218 | 0.0339 | 0.0173 | 0.0296 | 0.0447 |

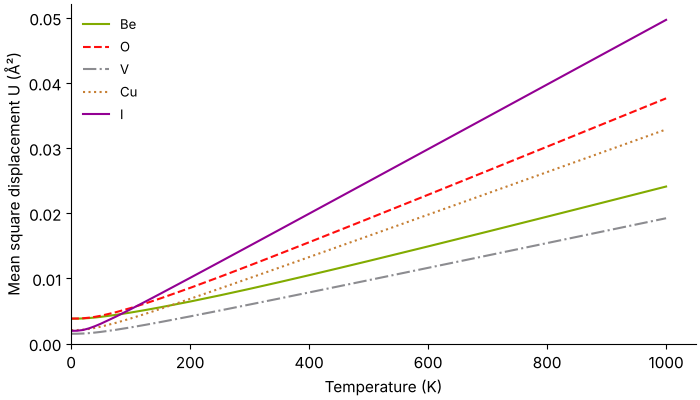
The harmonic mean square displacement along one direction in S7, averaged over directions and over each element's atoms. What remains at 0 K is zero-point motion.

#### The strongest X-ray line, worked through

For 0 0 2, d = 4.6070 Å, so 2θ = 19.25° and sin θ/λ = 0.1085 per Å. Each element's sum is over its atoms in the calculated cell of 42, and holds their phases and thermal factors.

| Element | f (electrons) | Sum, real part | Imaginary part |
| --- | --- | --- | --- |
| Be | 2.95 | 1.913 | −0.187 |
| O | 7.13 | 2.651 | −1.130 |
| V | 20.15 | 1.967 | 0.041 |
| Cu | 26.81 | −2.224 | −3.153 |
| I | 48.57 | 1.847 | −0.227 |

Adding f times each sum gives |F| = 139.8 electrons. The line's strength is |F|² times the number of equivalent reflections, 2, times the Lorentz and polarisation factor (1 + cos²2θ)/(sin²θ·cos θ) = 68.6. Neutrons have the same form without the factor 1 + cos²2θ.

#### Lines

From 2θ = 3.1° to 70°, 452 distinct reflections reach 1% of the strongest for X-rays or for neutrons. These are the 150 strongest. Reflections that overlap are listed apart.

| h k l | d (Å) | 2θ (°) | Equivalents | X-ray F (electrons) | X-ray strength (strongest = 100) | Neutron F (fm) | Neutron strength (strongest = 100) |
| --- | --- | --- | --- | --- | --- | --- | --- |
| 1 0 0 | 7.9127 | 11.17 | 2 | 34.2 | 18.1 | 11.1 | 12.9 |
| 0 1 −1 | 6.1101 | 14.49 | 2 | 73.0 | 48.9 | 20.4 | 26.1 |
| 1 0 −1 | 6.0276 | 14.68 | 2 | 75.5 | 50.8 | 24.3 | 36.0 |
| 1 0 1 | 5.9786 | 14.81 | 2 | 81.5 | 58.2 | 16.3 | 16.0 |
| 0 1 1 | 5.9752 | 14.81 | 2 | 64.6 | 36.5 | 18.2 | 19.8 |
| 1 −1 0 | 5.7169 | 15.49 | 2 | 24.1 | 4.6 | 38.7 | 82.4 |
| 1 1 0 | 5.5399 | 15.99 | 2 | 5.7 | 0.2 | 44.0 | 100.0 |
| 1 −1 1 | 4.8800 | 18.16 | 2 | 79.3 | 36.3 | 41.3 | 68.6 |
| −1 1 1 | 4.8359 | 18.33 | 2 | 96.2 | 52.4 | 39.9 | 62.9 |
| 1 1 −1 | 4.7933 | 18.50 | 2 | 67.2 | 25.1 | 36.8 | 52.6 |
| 1 1 1 | 4.7036 | 18.85 | 2 | 60.9 | 19.8 | 45.6 | 77.5 |
| 0 0 2 | 4.6070 | 19.25 | 2 | 139.8 | 100.0 | 40.2 | 57.9 |
| 0 1 −2 | 4.0320 | 22.03 | 2 | 76.1 | 22.4 | 42.2 | 49.1 |
| 0 2 0 | 4.0008 | 22.20 | 2 | 26.7 | 2.7 | 19.7 | 10.5 |
| 1 0 −2 | 3.9957 | 22.23 | 2 | 71.4 | 19.4 | 29.9 | 24.3 |
| 1 0 2 | 3.9671 | 22.39 | 2 | 45.3 | 7.7 | 47.0 | 59.0 |
| 2 0 0 | 3.9563 | 22.45 | 2 | 56.0 | 11.6 | 9.3 | 2.3 |
| 0 1 2 | 3.9542 | 22.47 | 2 | 61.7 | 14.1 | 35.9 | 34.3 |
| 0 2 −1 | 3.7004 | 24.03 | 2 | 41.7 | 5.6 | 28.5 | 18.9 |
| 2 0 −1 | 3.6463 | 24.39 | 2 | 50.2 | 7.9 | 35.8 | 29.0 |
| 0 2 1 | 3.6399 | 24.44 | 2 | 45.2 | 6.4 | 38.4 | 33.3 |
| 2 0 1 | 3.6245 | 24.54 | 2 | 28.9 | 2.6 | 32.0 | 22.8 |
| 1 −2 0 | 3.6164 | 24.60 | 2 | 164.1 | 82.7 | 20.2 | 9.1 |
| 1 −1 2 | 3.6051 | 24.68 | 2 | 130.5 | 52.0 | 34.8 | 26.8 |
| 2 −1 0 | 3.5917 | 24.77 | 2 | 25.7 | 2.0 | 31.6 | 21.9 |
| 1 1 −2 | 3.5801 | 24.85 | 2 | 128.8 | 49.9 | 36.6 | 29.3 |
| −1 1 2 | 3.5696 | 24.92 | 2 | 130.0 | 50.5 | 44.9 | 43.7 |
| 1 2 0 | 3.5260 | 25.24 | 2 | 5.8 | 0.1 | 24.0 | 12.2 |
| 1 1 2 | 3.5055 | 25.39 | 2 | 155.6 | 69.6 | 43.8 | 40.1 |
| 2 1 0 | 3.5030 | 25.41 | 2 | 169.9 | 82.8 | 13.4 | 3.8 |
| 1 −2 1 | 3.3856 | 26.30 | 2 | 92.4 | 22.8 | 9.1 | 1.6 |
| 2 −1 1 | 3.3494 | 26.59 | 2 | 161.4 | 67.9 | 60.5 | 70.2 |
| −2 1 1 | 3.3434 | 26.64 | 2 | 187.1 | 90.9 | 61.3 | 71.9 |
| 1 2 −1 | 3.3193 | 26.84 | 2 | 171.5 | 75.2 | 61.8 | 72.1 |
| 2 1 −1 | 3.2932 | 27.05 | 2 | 71.9 | 13.0 | 6.2 | 0.7 |
| 1 2 1 | 3.2675 | 27.27 | 2 | 192.0 | 91.0 | 65.3 | 78.0 |
| 2 1 1 | 3.2558 | 27.37 | 2 | 82.0 | 16.5 | 6.3 | 0.7 |
| 0 2 −2 | 3.0550 | 29.21 | 2 | 60.7 | 7.9 | 33.3 | 17.8 |
| 0 1 −3 | 2.8892 | 30.93 | 2 | 4.8 | 0.0 | 26.4 | 10.1 |
| 1 0 −3 | 2.8712 | 31.12 | 2 | 33.1 | 2.0 | 46.2 | 30.4 |
| 1 −2 2 | 2.8679 | 31.16 | 2 | 114.2 | 24.2 | 31.2 | 13.9 |
| 2 −2 0 | 2.8584 | 31.27 | 2 | 88.2 | 14.3 | 9.3 | 1.2 |
| 1 0 3 | 2.8553 | 31.30 | 2 | 18.2 | 0.6 | 26.5 | 9.9 |
| 0 1 3 | 2.8460 | 31.41 | 2 | 14.8 | 0.4 | 38.5 | 20.8 |
| 2 −1 2 | 2.8362 | 31.52 | 2 | 78.4 | 11.1 | 29.5 | 12.1 |
| −2 1 2 | 2.8290 | 31.60 | 2 | 57.7 | 6.0 | 34.7 | 16.7 |
| −1 2 2 | 2.8220 | 31.68 | 2 | 73.7 | 9.7 | 36.7 | 18.5 |
| 2 1 −2 | 2.8119 | 31.80 | 2 | 71.3 | 9.0 | 28.0 | 10.8 |
| 2 2 0 | 2.7699 | 32.29 | 2 | 107.8 | 20.0 | 13.1 | 2.3 |
| 1 2 2 | 2.7687 | 32.31 | 2 | 39.7 | 2.7 | 32.1 | 13.7 |
| 1 −1 3 | 2.7171 | 32.94 | 2 | 102.6 | 17.4 | 7.1 | 0.6 |
| 1 1 −3 | 2.7108 | 33.02 | 2 | 84.5 | 11.7 | 1.1 | 0.0 |
| −1 1 3 | 2.6942 | 33.23 | 2 | 99.3 | 15.9 | 13.7 | 2.4 |
| 1 1 3 | 2.6621 | 33.64 | 2 | 118.5 | 22.1 | 16.2 | 3.2 |
| 1 −3 0 | 2.5519 | 35.14 | 2 | 109.5 | 17.2 | 19.2 | 4.2 |
| 0 3 1 | 2.5467 | 35.21 | 2 | 102.1 | 14.9 | 21.3 | 5.1 |
| 3 0 −1 | 2.5413 | 35.29 | 2 | 93.4 | 12.4 | 40.4 | 18.4 |
| 1 3 0 | 2.5038 | 35.84 | 2 | 16.4 | 0.4 | 34.4 | 13.0 |
| 3 1 0 | 2.4819 | 36.16 | 2 | 146.0 | 28.6 | 29.9 | 9.7 |
| 0 2 −3 | 2.4632 | 36.45 | 2 | 93.6 | 11.6 | 10.5 | 1.2 |
| 2 −2 2 | 2.4400 | 36.81 | 2 | 15.1 | 0.3 | 43.7 | 19.9 |
| 2 0 −3 | 2.4359 | 36.87 | 2 | 102.7 | 13.6 | 9.8 | 1.0 |
| 0 2 3 | 2.4101 | 37.28 | 2 | 94.8 | 11.3 | 20.8 | 4.4 |
| 1 −2 3 | 2.3604 | 38.09 | 2 | 136.9 | 22.5 | 95.4 | 89.2 |
| 2 2 2 | 2.3518 | 38.24 | 2 | 53.2 | 3.4 | 46.9 | 21.4 |
| 1 2 −3 | 2.3434 | 38.38 | 2 | 143.5 | 24.3 | 7.0 | 0.5 |
| 2 −1 3 | 2.3373 | 38.49 | 2 | 157.9 | 29.2 | 10.6 | 1.1 |
| −2 1 3 | 2.3312 | 38.59 | 2 | 106.7 | 13.3 | 20.2 | 3.9 |
| 2 1 −3 | 2.3293 | 38.62 | 2 | 147.3 | 25.2 | 89.8 | 77.1 |
| −1 2 3 | 2.3221 | 38.75 | 2 | 171.4 | 33.9 | 93.7 | 83.5 |
| 0 0 4 | 2.3035 | 39.07 | 2 | 113.5 | 14.6 | 10.8 | 1.1 |
| 3 0 −2 | 2.2972 | 39.18 | 2 | 6.2 | 0.0 | 33.1 | 10.2 |
| 2 1 3 | 2.2900 | 39.31 | 2 | 118.3 | 15.7 | 90.2 | 75.4 |
| 1 2 3 | 2.2894 | 39.32 | 2 | 136.8 | 20.9 | 16.9 | 2.6 |
| 1 −3 2 | 2.2504 | 40.03 | 2 | 143.1 | 22.0 | 16.5 | 2.5 |
| 1 3 −2 | 2.2222 | 40.56 | 2 | 110.5 | 12.7 | 16.3 | 2.3 |
| −3 1 2 | 2.2175 | 40.65 | 2 | 114.6 | 13.6 | 9.5 | 0.8 |
| 3 −1 2 | 2.2160 | 40.68 | 2 | 114.0 | 13.5 | 33.2 | 9.6 |
| −1 3 2 | 2.2146 | 40.71 | 2 | 114.2 | 13.5 | 18.3 | 2.9 |
| 3 1 −2 | 2.1986 | 41.02 | 2 | 117.1 | 13.9 | 9.8 | 0.8 |
| 2 −3 1 | 2.1879 | 41.23 | 2 | 157.2 | 24.9 | 84.9 | 61.4 |
| 3 −2 1 | 2.1744 | 41.50 | 2 | 21.9 | 0.5 | 57.6 | 27.9 |
| −2 3 1 | 2.1736 | 41.51 | 2 | 127.3 | 16.1 | 58.5 | 28.8 |
| 3 2 0 | 2.1709 | 41.57 | 2 | 61.9 | 3.8 | 43.9 | 16.2 |
| 2 3 −1 | 2.1325 | 42.35 | 2 | 34.3 | 1.1 | 55.5 | 25.0 |
| −1 1 4 | 2.1291 | 42.42 | 2 | 106.3 | 10.7 | 65.2 | 34.4 |
| 3 2 −1 | 2.1221 | 42.57 | 2 | 150.6 | 21.2 | 70.0 | 39.4 |
| 2 3 1 | 2.1106 | 42.81 | 2 | 31.9 | 0.9 | 50.8 | 20.6 |
| 3 2 1 | 2.1042 | 42.95 | 2 | 134.0 | 16.5 | 56.0 | 24.8 |
| 2 −2 3 | 2.1031 | 42.97 | 2 | 78.3 | 5.6 | 42.5 | 14.3 |
| 2 2 −3 | 2.0792 | 43.49 | 2 | 25.0 | 0.6 | 36.2 | 10.1 |
| 0 3 −3 | 2.0367 | 44.45 | 2 | 147.7 | 18.5 | 49.2 | 18.1 |
| 3 0 −3 | 2.0092 | 45.09 | 2 | 140.0 | 16.1 | 55.5 | 22.4 |
| −3 2 2 | 2.0062 | 45.16 | 2 | 23.2 | 0.4 | 44.9 | 14.7 |
| 0 4 0 | 2.0004 | 45.30 | 2 | 62.5 | 3.2 | 43.3 | 13.5 |
| 4 0 0 | 1.9782 | 45.83 | 2 | 23.3 | 0.4 | 69.1 | 33.8 |
| 1 −2 4 | 1.9576 | 46.34 | 2 | 15.5 | 0.2 | 67.0 | 31.1 |
| 1 −4 0 | 1.9540 | 46.43 | 2 | 43.4 | 1.4 | 42.6 | 12.6 |
| 2 3 2 | 1.9533 | 46.45 | 2 | 68.8 | 3.6 | 65.2 | 29.4 |
| 2 1 −4 | 1.9400 | 46.79 | 2 | 97.1 | 7.1 | 42.7 | 12.5 |
| −1 2 4 | 1.9284 | 47.09 | 2 | 43.7 | 1.4 | 55.4 | 20.7 |
| 2 1 4 | 1.9097 | 47.58 | 2 | 104.8 | 8.0 | 49.8 | 16.5 |
| 4 1 0 | 1.9064 | 47.66 | 2 | 30.8 | 0.7 | 42.9 | 12.2 |
| −3 3 1 | 1.8624 | 48.86 | 2 | 23.7 | 0.4 | 61.5 | 24.0 |
| 2 −3 3 | 1.8246 | 49.94 | 2 | 60.3 | 2.4 | 63.1 | 24.3 |
| 3 3 −1 | 1.8181 | 50.13 | 2 | 21.9 | 0.3 | 43.3 | 11.4 |
| 2 −4 0 | 1.8082 | 50.43 | 2 | 148.5 | 14.1 | 39.4 | 9.3 |
| −3 2 3 | 1.8022 | 50.61 | 2 | 112.1 | 8.0 | 54.3 | 17.6 |
| −2 3 3 | 1.8000 | 50.68 | 2 | 37.4 | 0.9 | 52.8 | 16.6 |
| 4 −2 0 | 1.7958 | 50.80 | 2 | 169.2 | 18.0 | 68.9 | 28.2 |
| 3 2 −3 | 1.7889 | 51.01 | 2 | 61.5 | 2.4 | 83.4 | 41.0 |
| 3 −3 2 | 1.7673 | 51.68 | 2 | 118.4 | 8.5 | 52.0 | 15.6 |
| 2 4 0 | 1.7630 | 51.82 | 2 | 157.1 | 14.8 | 65.4 | 24.6 |
| 3 2 3 | 1.7571 | 52.00 | 2 | 73.7 | 3.2 | 61.6 | 21.7 |
| 4 2 0 | 1.7515 | 52.18 | 2 | 156.3 | 14.4 | 60.8 | 21.0 |
| −1 1 5 | 1.7488 | 52.27 | 2 | 29.0 | 0.5 | 42.9 | 10.4 |
| 1 1 5 | 1.7375 | 52.63 | 2 | 92.0 | 4.9 | 52.7 | 15.6 |
| 1 −3 4 | 1.7262 | 53.00 | 2 | 27.1 | 0.4 | 46.8 | 12.1 |
| −3 1 4 | 1.7036 | 53.77 | 2 | 68.8 | 2.6 | 56.7 | 17.4 |
| 3 1 −4 | 1.7009 | 53.86 | 2 | 37.8 | 0.8 | 45.9 | 11.4 |
| −1 3 4 | 1.6941 | 54.09 | 2 | 15.0 | 0.1 | 44.6 | 10.7 |
| 1 3 4 | 1.6755 | 54.74 | 2 | 44.2 | 1.0 | 44.6 | 10.5 |
| 4 −2 2 | 1.6747 | 54.77 | 2 | 89.2 | 4.2 | 50.9 | 13.6 |
| −4 2 2 | 1.6717 | 54.88 | 2 | 124.7 | 8.2 | 56.1 | 16.5 |
| 2 4 −2 | 1.6597 | 55.31 | 2 | 135.7 | 9.5 | 62.6 | 20.3 |
| 2 4 2 | 1.6338 | 56.26 | 2 | 85.2 | 3.6 | 50.2 | 12.7 |
| 3 −4 1 | 1.5977 | 57.65 | 2 | 165.9 | 13.0 | 62.9 | 19.2 |
| −2 3 4 | 1.5962 | 57.71 | 2 | 48.0 | 1.1 | 45.8 | 10.1 |
| 0 5 −1 | 1.5827 | 58.25 | 2 | 149.0 | 10.2 | 66.3 | 21.0 |
| 5 −1 0 | 1.5618 | 59.10 | 2 | 94.6 | 4.0 | 60.1 | 16.9 |
| 4 3 1 | 1.5384 | 60.10 | 2 | 129.8 | 7.2 | 62.5 | 17.8 |
| 0 0 6 | 1.5357 | 60.21 | 2 | 167.8 | 12.0 | 122.1 | 67.6 |
| 3 −4 2 | 1.5334 | 60.31 | 2 | 60.9 | 1.6 | 50.4 | 11.5 |
| 0 4 −4 | 1.5275 | 60.57 | 2 | 134.0 | 7.6 | 87.1 | 34.1 |
| 4 0 −4 | 1.5069 | 61.49 | 2 | 150.7 | 9.3 | 75.9 | 25.3 |
| 4 0 4 | 1.4946 | 62.04 | 2 | 108.0 | 4.7 | 76.2 | 25.2 |
| 0 4 4 | 1.4938 | 62.08 | 2 | 91.4 | 3.3 | 71.1 | 21.9 |
| 2 −5 1 | 1.4848 | 62.50 | 2 | 19.5 | 0.1 | 68.4 | 20.1 |
| 0 5 −3 | 1.4325 | 65.06 | 2 | 100.6 | 3.6 | 49.5 | 9.9 |
| 0 2 6 | 1.4230 | 65.55 | 2 | 71.3 | 1.8 | 62.1 | 15.5 |
| 4 −2 4 | 1.4181 | 65.80 | 2 | 141.6 | 7.0 | 105.4 | 44.3 |
| 2 4 −4 | 1.4162 | 65.90 | 2 | 137.4 | 6.6 | 65.1 | 16.8 |
| −4 2 4 | 1.4145 | 65.99 | 2 | 95.9 | 3.2 | 55.4 | 12.2 |
| 5 2 −2 | 1.3947 | 67.05 | 2 | 55.8 | 1.1 | 69.6 | 18.8 |
| 3 −5 0 | 1.3877 | 67.44 | 2 | 42.0 | 0.6 | 50.8 | 9.9 |
| 2 4 4 | 1.3844 | 67.62 | 2 | 142.8 | 6.8 | 86.2 | 28.5 |
| 5 2 2 | 1.3821 | 67.75 | 2 | 43.8 | 0.6 | 52.6 | 10.6 |
| 4 −4 2 | 1.3690 | 68.48 | 2 | 26.8 | 0.2 | 53.2 | 10.7 |
| −5 3 1 | 1.3641 | 68.76 | 2 | 53.9 | 0.9 | 56.6 | 12.0 |
| −4 4 2 | 1.3611 | 68.93 | 2 | 30.3 | 0.3 | 70.3 | 18.5 |

### Limits

As a test, six supercells were drawn from the harmonic phonons' own distribution of displacements, with zero-point motion. This is the rms force that the harmonic constants miss in them, as a share of the whole, at the first of 100, 300 and 600 K where it passes 40%. The test's supercell is smaller than the phonons', and has harmonic constants of its own. A large share need not shift an element's mean frequency much.

| T (K) | All atoms of S7 | Be | O | V | Cu | I |
| --- | --- | --- | --- | --- | --- | --- |
| 600 | 32% | 35% | 34% | 26% | 41% | 39% |

Texture, absorption, anomalous scattering and diffuse scattering are left out. The neutron pattern is the nuclei's alone, with no magnetic lines. For Cu in S7 41% of the rms force isn't harmonic at 600 K, so that element's motion is rough from there. No separate long-range electric term is added to the phonons, so the splitting of longitudinal from transverse optical modes is missing at Γ and rough near it.

## Local structure and the atoms' vibrations of polymorph S7

The phonons here are calculated in the learned interatomic potential that was used for the structure search.

Total scattering and X-ray absorption fine structure see distances between atoms, blurred by vibration. Neighbours tend to move together, so the blur is less than their separate motions would give. For two atoms joined by the unit vector d, the mean square relative displacement is σ² = d·U₁·d + d·U₂·d − 2⟨(d·u₁)(d·u₂)⟩, where U is an atom's own mean square displacement and the last term is summed over all the phonons with their phases.

### Polymorph S7

The phonons are the learned potential's, from a supercell of 3150 atoms and a mesh of 8×8×6 wave vectors. Distances are those of its static structure, with no thermal expansion.

#### Near contacts

Each row is a set of contacts that symmetry makes equal, in the first shell of its two elements. Two elements are listed if their shortest distance is within 1.25 times the larger of their nearest-neighbour distances. A shell ends at the widest gap in their distances that begins within 1.35 times the shortest. σ² is in Å². The last column is the share of the two atoms' separate motion at 300 K that their moving together removes.

| Pair | Length (Å) | In the primitive cell | σ² at 20 K | σ² at 100 K | σ² at 200 K | σ² at 300 K | σ² at 450 K | σ² at 600 K | Correlation |
| --- | --- | --- | --- | --- | --- | --- | --- | --- | --- |
| Be–O | 1.567 | 1 | 0.0035 | 0.0035 | 0.0036 | 0.0038 | 0.0042 | 0.0049 | 74% |
| Be–O | 1.594 | 1 | 0.0037 | 0.0038 | 0.0039 | 0.0041 | 0.0047 | 0.0055 | 69% |
| Be–O | 1.595 | 1 | 0.0039 | 0.0039 | 0.0040 | 0.0043 | 0.0050 | 0.0058 | 80% |
| Be–O | 1.596 | 1 | 0.0038 | 0.0038 | 0.0039 | 0.0041 | 0.0047 | 0.0055 | 69% |
| Be–O | 1.604 | 1 | 0.0039 | 0.0039 | 0.0040 | 0.0043 | 0.0050 | 0.0058 | 71% |
| Be–O | 1.613 | 1 | 0.0041 | 0.0041 | 0.0042 | 0.0045 | 0.0053 | 0.0062 | 72% |
| Be–O | 1.616 | 1 | 0.0041 | 0.0041 | 0.0042 | 0.0045 | 0.0052 | 0.0061 | 69% |
| Be–O | 1.617 | 1 | 0.0041 | 0.0041 | 0.0042 | 0.0045 | 0.0053 | 0.0063 | 72% |
| Be–O | 1.617 | 1 | 0.0039 | 0.0039 | 0.0041 | 0.0043 | 0.0050 | 0.0059 | 70% |
| Be–O | 1.622 | 1 | 0.0041 | 0.0041 | 0.0043 | 0.0046 | 0.0055 | 0.0065 | 68% |
| Be–O | 1.624 | 1 | 0.0042 | 0.0043 | 0.0044 | 0.0047 | 0.0056 | 0.0066 | 75% |
| Be–O | 1.625 | 1 | 0.0041 | 0.0041 | 0.0043 | 0.0046 | 0.0055 | 0.0065 | 65% |
| Be–O | 1.625 | 1 | 0.0042 | 0.0042 | 0.0044 | 0.0047 | 0.0055 | 0.0066 | 71% |
| Be–O | 1.630 | 1 | 0.0042 | 0.0042 | 0.0043 | 0.0047 | 0.0055 | 0.0066 | 68% |
| Be–O | 1.630 | 1 | 0.0042 | 0.0042 | 0.0043 | 0.0047 | 0.0056 | 0.0066 | 65% |
| Be–O | 1.632 | 1 | 0.0043 | 0.0043 | 0.0044 | 0.0048 | 0.0056 | 0.0067 | 71% |
| Be–O | 1.635 | 1 | 0.0042 | 0.0042 | 0.0044 | 0.0048 | 0.0056 | 0.0067 | 66% |
| Be–O | 1.639 | 1 | 0.0043 | 0.0044 | 0.0045 | 0.0049 | 0.0058 | 0.0070 | 66% |
| Be–O | 1.641 | 1 | 0.0044 | 0.0044 | 0.0046 | 0.0049 | 0.0058 | 0.0070 | 68% |
| Be–O | 1.642 | 1 | 0.0044 | 0.0044 | 0.0046 | 0.0050 | 0.0060 | 0.0071 | 71% |
| Be–O | 1.645 | 1 | 0.0045 | 0.0045 | 0.0047 | 0.0051 | 0.0061 | 0.0073 | 69% |
| Be–O | 1.653 | 1 | 0.0045 | 0.0045 | 0.0047 | 0.0052 | 0.0063 | 0.0076 | 64% |
| Be–O | 1.662 | 1 | 0.0047 | 0.0048 | 0.0050 | 0.0055 | 0.0066 | 0.0080 | 65% |
| Be–O | 1.669 | 1 | 0.0049 | 0.0049 | 0.0052 | 0.0057 | 0.0070 | 0.0085 | 69% |
| V–O | 1.655 | 1 | 0.0015 | 0.0015 | 0.0015 | 0.0016 | 0.0017 | 0.0020 | 91% |
| V–O | 1.656 | 1 | 0.0015 | 0.0015 | 0.0015 | 0.0015 | 0.0017 | 0.0019 | 88% |
| V–O | 1.662 | 1 | 0.0015 | 0.0015 | 0.0015 | 0.0015 | 0.0017 | 0.0019 | 87% |
| V–O | 1.662 | 1 | 0.0014 | 0.0014 | 0.0015 | 0.0015 | 0.0017 | 0.0019 | 87% |
| V–O | 1.663 | 1 | 0.0015 | 0.0015 | 0.0015 | 0.0016 | 0.0018 | 0.0020 | 87% |
| V–O | 1.664 | 1 | 0.0015 | 0.0015 | 0.0015 | 0.0015 | 0.0017 | 0.0019 | 87% |
| V–O | 1.666 | 1 | 0.0015 | 0.0015 | 0.0015 | 0.0016 | 0.0018 | 0.0020 | 87% |
| V–O | 1.667 | 1 | 0.0016 | 0.0016 | 0.0016 | 0.0016 | 0.0018 | 0.0020 | 89% |
| V–O | 1.676 | 1 | 0.0016 | 0.0016 | 0.0016 | 0.0016 | 0.0018 | 0.0021 | 90% |
| V–O | 1.677 | 1 | 0.0016 | 0.0016 | 0.0016 | 0.0016 | 0.0018 | 0.0021 | 89% |
| V–O | 1.687 | 1 | 0.0016 | 0.0016 | 0.0016 | 0.0017 | 0.0019 | 0.0022 | 87% |
| V–O | 1.694 | 1 | 0.0016 | 0.0016 | 0.0017 | 0.0018 | 0.0020 | 0.0023 | 86% |
| V–O | 1.705 | 1 | 0.0016 | 0.0016 | 0.0017 | 0.0018 | 0.0020 | 0.0023 | 89% |
| V–O | 1.744 | 1 | 0.0018 | 0.0018 | 0.0019 | 0.0020 | 0.0023 | 0.0027 | 83% |
| V–O | 1.744 | 1 | 0.0018 | 0.0018 | 0.0019 | 0.0020 | 0.0023 | 0.0027 | 85% |
| V–O | 1.749 | 1 | 0.0018 | 0.0018 | 0.0019 | 0.0020 | 0.0023 | 0.0027 | 82% |
| V–O | 1.756 | 1 | 0.0019 | 0.0019 | 0.0019 | 0.0021 | 0.0024 | 0.0028 | 80% |
| V–O | 1.756 | 1 | 0.0018 | 0.0018 | 0.0019 | 0.0020 | 0.0023 | 0.0027 | 82% |
| V–O | 1.758 | 1 | 0.0019 | 0.0019 | 0.0019 | 0.0021 | 0.0024 | 0.0028 | 84% |
| V–O | 1.777 | 1 | 0.0019 | 0.0019 | 0.0019 | 0.0021 | 0.0024 | 0.0028 | 81% |
| V–O | 1.783 | 1 | 0.0019 | 0.0019 | 0.0020 | 0.0021 | 0.0025 | 0.0029 | 80% |
| V–O | 1.785 | 1 | 0.0019 | 0.0019 | 0.0020 | 0.0022 | 0.0025 | 0.0030 | 81% |
| V–O | 1.786 | 1 | 0.0019 | 0.0019 | 0.0020 | 0.0021 | 0.0025 | 0.0030 | 83% |
| V–O | 1.792 | 1 | 0.0019 | 0.0019 | 0.0020 | 0.0021 | 0.0025 | 0.0030 | 81% |
| Cu–O | 1.863 | 1 | 0.0025 | 0.0025 | 0.0027 | 0.0031 | 0.0038 | 0.0047 | 81% |
| Cu–O | 1.887 | 1 | 0.0026 | 0.0027 | 0.0030 | 0.0035 | 0.0044 | 0.0055 | 80% |
| Cu–O | 1.954 | 1 | 0.0029 | 0.0030 | 0.0036 | 0.0044 | 0.0058 | 0.0074 | 65% |
| Cu–O | 1.965 | 1 | 0.0029 | 0.0031 | 0.0037 | 0.0046 | 0.0062 | 0.0079 | 62% |
| Cu–O | 1.968 | 1 | 0.0030 | 0.0032 | 0.0038 | 0.0047 | 0.0063 | 0.0080 | 62% |
| Cu–O | 1.970 | 1 | 0.0031 | 0.0032 | 0.0039 | 0.0048 | 0.0065 | 0.0082 | 62% |
| Cu–O | 1.977 | 1 | 0.0031 | 0.0033 | 0.0040 | 0.0049 | 0.0066 | 0.0085 | 62% |
| Cu–O | 1.993 | 1 | 0.0032 | 0.0034 | 0.0042 | 0.0053 | 0.0072 | 0.0092 | 57% |
| Cu–O | 2.006 | 1 | 0.0036 | 0.0038 | 0.0047 | 0.0060 | 0.0082 | 0.0105 | 66% |
| Cu–O | 2.029 | 1 | 0.0039 | 0.0042 | 0.0052 | 0.0067 | 0.0093 | 0.0119 | 66% |
| Cu–O | 2.034 | 1 | 0.0038 | 0.0041 | 0.0053 | 0.0068 | 0.0094 | 0.0121 | 61% |
| Cu–O | 2.256 | 1 | 0.0059 | 0.0076 | 0.0117 | 0.0165 | 0.0239 | 0.0315 | 29% |
| Cu–O | 2.257 | 1 | 0.0060 | 0.0076 | 0.0117 | 0.0164 | 0.0238 | 0.0314 | 31% |
| Cu–O | 2.357 | 1 | 0.0063 | 0.0084 | 0.0134 | 0.0190 | 0.0276 | 0.0365 | 21% |
| Cu–O | 2.377 | 1 | 0.0069 | 0.0096 | 0.0157 | 0.0224 | 0.0327 | 0.0433 | 16% |
| Cu–I | 2.521 | 1 | 0.0019 | 0.0021 | 0.0031 | 0.0043 | 0.0062 | 0.0081 | 75% |
| Cu–I | 2.567 | 1 | 0.0020 | 0.0024 | 0.0037 | 0.0051 | 0.0074 | 0.0097 | 72% |
| Cu–I | 2.581 | 1 | 0.0024 | 0.0030 | 0.0047 | 0.0066 | 0.0097 | 0.0128 | 86% |
| Cu–I | 2.590 | 1 | 0.0022 | 0.0027 | 0.0041 | 0.0057 | 0.0084 | 0.0110 | 71% |

Where a shell is narrow, a measurement sees its thermal σ² and the static variance of its lengths added together. By kind, and split at any gap of over 0.2 Å, these are:

| Pair | Contacts in the primitive cell | Mean length (Å) | Static variance (Å²) | Thermal σ² at 20 K (Å²) | At 300 K | Range of lengths (Å) | Range of σ² at 300 K |
| --- | --- | --- | --- | --- | --- | --- | --- |
| Be–O | 24 | 1.625 | 0.0005 | 0.0042 | 0.0047 | 1.567 to 1.669 | 0.0038 to 0.0057 |
| V–O | 24 | 1.715 | 0.0025 | 0.0017 | 0.0018 | 1.655 to 1.792 | 0.0015 to 0.0022 |
| Cu–O from 1.86 Å | 11 | 1.968 | 0.0025 | 0.0032 | 0.0050 | 1.863 to 2.034 | 0.0031 to 0.0068 |
| Cu–O from 2.26 Å | 4 | 2.312 | 0.0031 | 0.0063 | 0.0186 | 2.256 to 2.377 | 0.0164 to 0.0224 |
| Cu–I | 4 | 2.565 | 0.0007 | 0.0021 | 0.0054 | 2.521 to 2.590 | 0.0043 to 0.0066 |

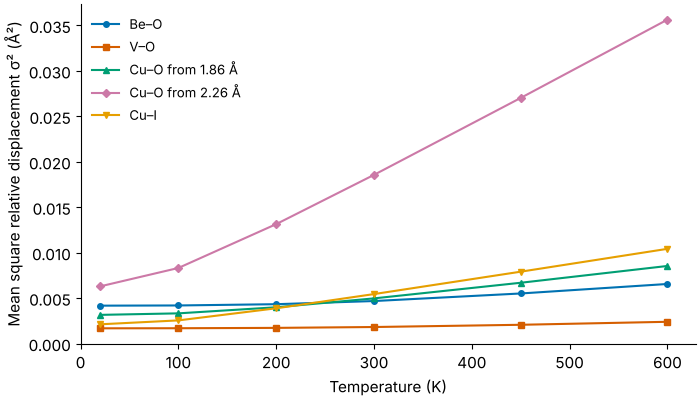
The mean σ² of each kind of near contact in S7. A stiff bond has a small value that rises slowly.

#### Pair distribution

Every pair within 13.5 Å adds a Gaussian of variance σ² at its distance. With ρᵢⱼ(r) the pairs of two elements per Å and per atom, each counted from both of its atoms, ρ the atoms per Å³ and w an element's weight, G(r) = Σ wᵢ·wⱼ·ρᵢⱼ(r)/(⟨w⟩²·r) − 4πr·ρ. Here ρ = 1/13.929. For X-rays w is taken as the atomic number, and for neutrons it is the natural element's scattering length in pymatgen's table. That length is negative for V, whose pairs with the other elements give negative peaks. At 300 K, in 1/Å²:

| r (Å) | X-rays | neutrons |
| --- | --- | --- |
| 1.20 | −1.08 | −1.08 |
| 1.30 | −1.17 | −1.17 |
| 1.40 | −1.26 | −1.22 |
| 1.50 | −1.19 | 0.13 |
| 1.60 | 0.06 | 4.42 |
| 1.70 | 2.44 | 1.51 |
| 1.80 | 0.54 | −1.13 |
| 1.90 | −0.49 | −0.23 |
| 2.00 | −0.40 | −0.03 |
| 2.10 | −1.35 | −1.20 |
| 2.20 | −1.71 | −1.64 |
| 2.30 | −1.77 | −1.65 |
| 2.40 | −1.44 | −1.26 |
| 2.50 | 0.71 | 0.11 |
| 2.60 | 1.42 | 1.69 |
| 2.70 | −0.30 | 2.55 |
| 2.80 | −1.02 | 1.85 |
| 2.90 | −1.24 | −0.33 |
| 3.00 | −1.09 | −1.54 |
| 3.10 | −0.90 | −1.65 |
| 3.20 | −0.47 | −1.23 |
| 3.30 | 0.00 | −0.77 |
| 3.40 | 0.75 | −0.57 |
| 3.50 | 1.33 | −0.55 |
| 3.60 | 0.65 | −0.54 |
| 3.70 | 0.06 | −0.54 |
| 3.80 | −0.05 | −0.35 |
| 3.90 | 0.00 | −0.14 |
| 4.00 | −0.34 | −0.15 |
| 4.10 | −0.40 | 0.00 |
| 4.20 | −0.53 | 0.19 |
| 4.30 | −0.60 | 0.40 |
| 4.40 | 0.07 | 0.39 |
| 4.50 | 0.82 | 0.17 |
| 4.60 | 1.18 | 0.24 |
| 4.70 | 0.84 | 0.44 |
| 4.80 | 0.38 | 0.56 |
| 4.90 | 0.25 | 0.61 |
| 5.00 | 0.57 | 0.49 |
| 5.10 | 1.07 | 0.30 |
| 5.20 | 1.26 | 0.18 |
| 5.30 | 1.22 | 0.09 |
| 5.40 | 0.96 | −0.02 |
| 5.50 | 0.32 | 0.03 |
| 5.60 | −0.33 | 0.18 |
| 5.70 | −0.95 | 0.19 |
| 5.80 | −1.16 | −0.08 |
| 5.90 | −1.33 | −0.37 |
| 6.00 | −1.31 | −0.37 |
| 6.10 | −1.27 | −0.31 |
| 6.20 | −1.41 | −0.46 |
| 6.30 | −1.57 | −0.74 |
| 6.40 | −1.37 | −0.90 |
| 6.50 | −0.90 | −0.86 |
| 6.60 | −0.56 | −0.63 |
| 6.70 | −0.27 | −0.05 |
| 6.80 | −0.01 | 0.60 |
| 6.90 | 0.18 | 0.83 |
| 7.00 | 0.54 | 0.92 |
| 7.10 | 1.01 | 0.97 |
| 7.20 | 1.13 | 0.71 |
| 7.30 | 0.92 | 0.25 |
| 7.40 | 0.65 | −0.08 |
| 7.50 | 0.41 | −0.21 |
| 7.60 | 0.49 | −0.17 |
| 7.70 | 1.14 | 0.18 |
| 7.80 | 2.13 | 0.90 |
| 7.90 | 2.93 | 1.58 |
| 8.00 | 2.72 | 1.52 |

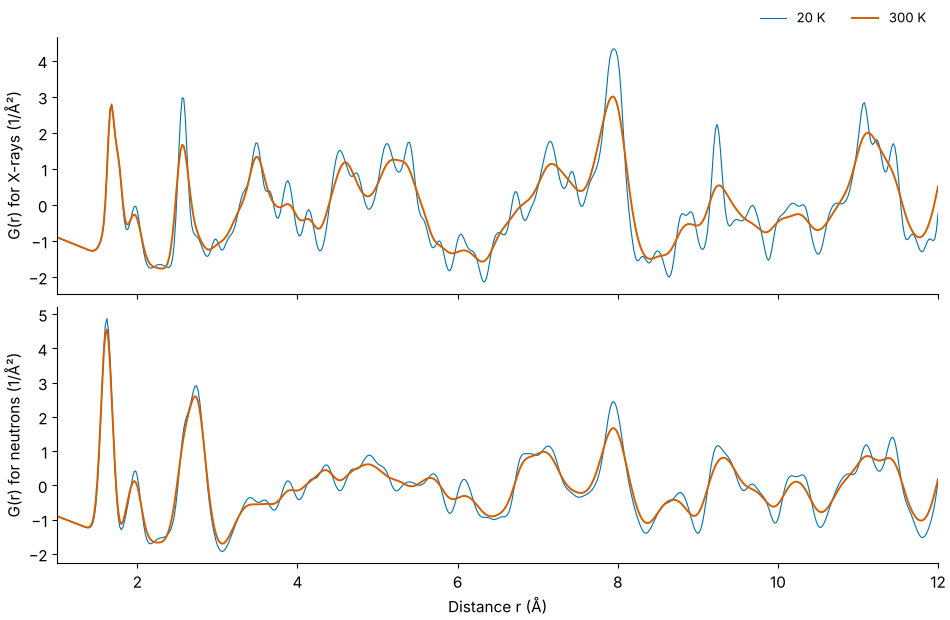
The reduced pair distribution function of S7 at 20 and 300 K, weighted for X-rays and for neutrons. The peaks' widths come from harmonic vibration alone, with no instrument's blur.

#### Kinetic energies and isotopes

An atom's kinetic energy K is half of its share of every mode's energy, and its mean force constant is its mass times its mean square angular frequency. K exceeds the classical 3kT/2 by an amount that, when hot, goes as the force constant over the mass, so among one element's sites the stiffest draws the heavy isotopes most. Modes too soft to count elsewhere are given their classical energy here. For a nominal isotope one unit heavier than the element's mean mass m, whether or not it has one, ln β = (K/kT − 3/2)/(m + 1), to first order in the mass. For the first site below at 300 K that is (66.224/25.852 − 1.5)/(9.01 + 1) = 106.04×10⁻³. Between two phases at equilibrium the difference of their 1000 ln β is the vibrational part of the fractionation, per thousand. In the heaviest elements the nucleus's size matters more.

| Element | Atoms | Nearest neighbour (Å) | K at 20 K (meV) | K at 300 K | K at 600 K | Force constant (N/m) | 1000 ln β at 300 K | At 600 K |
| --- | --- | --- | --- | --- | --- | --- | --- | --- |
| Be | 1 | 1.567 | 58.938 | 66.224 | 93.069 | 233 | 106.04 | 29.97 |
| Be | 1 | 1.604 | 58.984 | 66.168 | 92.989 | 231 | 105.82 | 29.81 |
| Be | 1 | 1.596 | 58.615 | 66.074 | 92.999 | 232 | 105.46 | 29.83 |
| Be | 1 | 1.625 | 57.924 | 65.259 | 92.409 | 222 | 102.31 | 28.69 |
| Be | 1 | 1.594 | 59.255 | 66.415 | 93.154 | 234 | 106.78 | 30.13 |
| Be | 1 | 1.595 | 58.574 | 65.976 | 92.905 | 230 | 105.08 | 29.65 |
| O | 1 | 1.669 | 41.943 | 55.394 | 86.836 | 246 | 37.81 | 10.56 |
| O | 1 | 1.595 | 43.524 | 57.815 | 88.557 | 297 | 43.32 | 12.52 |
| O | 1 | 1.625 | 42.108 | 56.847 | 87.978 | 281 | 41.12 | 11.86 |
| O | 1 | 1.624 | 43.016 | 57.711 | 88.566 | 298 | 43.08 | 12.53 |
| O | 1 | 1.622 | 40.953 | 56.899 | 88.218 | 291 | 41.23 | 12.13 |
| O | 1 | 1.567 | 41.888 | 58.177 | 89.156 | 319 | 44.14 | 13.20 |
| O | 1 | 1.653 | 41.494 | 56.109 | 87.480 | 267 | 39.44 | 11.29 |
| O | 1 | 1.604 | 42.809 | 57.063 | 88.084 | 284 | 41.61 | 11.98 |
| O | 1 | 1.632 | 43.743 | 56.432 | 87.417 | 262 | 40.17 | 11.22 |
| O | 1 | 1.616 | 43.518 | 56.270 | 87.323 | 259 | 39.80 | 11.11 |
| O | 1 | 1.630 | 43.554 | 56.172 | 87.250 | 257 | 39.58 | 11.03 |
| O | 1 | 1.596 | 44.079 | 56.490 | 87.443 | 262 | 40.30 | 11.25 |
| O | 1 | 1.662 | 43.190 | 56.298 | 87.383 | 261 | 39.87 | 11.18 |
| O | 1 | 1.645 | 43.219 | 56.427 | 87.477 | 264 | 40.16 | 11.29 |
| O | 1 | 1.613 | 42.221 | 57.585 | 88.594 | 301 | 42.80 | 12.56 |
| O | 1 | 1.617 | 43.673 | 57.679 | 88.440 | 293 | 43.01 | 12.38 |
| O | 1 | 1.625 | 40.883 | 56.810 | 88.141 | 288 | 41.03 | 12.04 |
| O | 1 | 1.594 | 41.376 | 57.353 | 88.532 | 300 | 42.27 | 12.49 |
| O | 1 | 1.630 | 41.307 | 56.567 | 87.877 | 279 | 40.48 | 11.74 |
| O | 1 | 1.635 | 42.204 | 57.358 | 88.429 | 296 | 42.28 | 12.37 |
| O | 1 | 1.642 | 44.389 | 56.993 | 87.726 | 270 | 41.45 | 11.57 |
| O | 1 | 1.641 | 43.561 | 56.479 | 87.483 | 264 | 40.28 | 11.29 |
| O | 1 | 1.639 | 44.235 | 56.699 | 87.597 | 267 | 40.78 | 11.42 |
| O | 1 | 1.617 | 45.527 | 57.582 | 88.046 | 278 | 42.79 | 11.94 |
| V | 1 | 1.664 | 39.479 | 55.326 | 87.035 | 811 | 12.32 | 3.53 |
| V | 1 | 1.663 | 39.066 | 55.052 | 86.885 | 799 | 12.12 | 3.47 |
| V | 1 | 1.655 | 38.502 | 54.802 | 86.725 | 784 | 11.93 | 3.41 |
| V | 1 | 1.662 | 39.584 | 55.707 | 87.318 | 838 | 12.61 | 3.64 |
| V | 1 | 1.662 | 39.084 | 54.981 | 86.805 | 790 | 12.07 | 3.44 |
| V | 1 | 1.656 | 38.726 | 54.918 | 86.806 | 792 | 12.02 | 3.44 |
| Cu | 1 | 1.954 | 16.683 | 41.751 | 79.087 | 156 | 1.78 | 0.46 |
| Cu | 1 | 1.968 | 16.734 | 41.730 | 79.076 | 155 | 1.77 | 0.46 |
| Cu | 1 | 1.863 | 15.760 | 41.968 | 79.233 | 172 | 1.91 | 0.50 |
| Cu | 1 | 1.965 | 16.849 | 41.797 | 79.110 | 158 | 1.81 | 0.47 |
| I | 1 | 2.567 | 8.559 | 39.562 | 77.951 | 80 | 0.24 | 0.06 |
| I | 1 | 2.521 | 8.320 | 39.582 | 77.962 | 82 | 0.24 | 0.06 |

### Limits

As a test, six supercells were drawn from the harmonic phonons' own distribution of displacements, with zero-point motion. This is the rms force that the harmonic constants miss in them, as a share of the whole, at the first of 100, 300 and 600 K where it passes 40%. The test's supercell is smaller than the phonons', and has harmonic constants of its own. A large share need not shift an element's mean frequency much.

| T (K) | All atoms of S7 | Be | O | V | Cu | I |
| --- | --- | --- | --- | --- | --- | --- |
| 600 | 32% | 35% | 34% | 26% | 41% | 39% |

The motion is harmonic, so the peaks are symmetric. These values have no error bar of their own. The potential has no spins, so magnetic order, its heat capacity and its coupling to the lattice are left out. For Cu in S7 41% of the rms force isn't harmonic at 600 K, so that element's motion is rough from there. No separate long-range electric term is added to the phonons, so the splitting of longitudinal from transverse optical modes is missing at Γ and rough near it.

## Optical properties of Be3V3Cu2IO12 in polymorph S7

It is one ordered structure, in space group P1.

#### Set-up

The cell has 42 atoms, and these vectors in Å, which fix the axes x, y and z and all fractional coordinates: a₁ = (7.8969, 0.0043, -0.0032); a₂ = (-0.2556, 7.9783, -0.0147); a₃ = (-0.0644, -0.2155, 9.1860). The ground state is that of r²SCAN+rVV10 in VASP, at 600 eV on a 2×2×2 mesh, with 324 valence electrons. A Hubbard U − J of 3.4 eV on the d shell of Cu is added, as calculated in VASP for this composition, chosen within the range tried to match HSE06's moment, and the structure is kept as it was relaxed, without a U and with the relaxation's own spins. The spins are in the lowest collinear order that was found for a cell of 42 atoms, with all parallel.

```
       N       E                     dE             d eps       ncg     rms          rms(c)
DAV:   1     0.100839543327E+05    0.10084E+05   -0.14511E+05  7200   0.254E+03
DAV:   2     0.233619083723E+04   -0.77478E+04   -0.73014E+04  8100   0.119E+03
DAV:   3     0.119520548378E+03   -0.22167E+04   -0.20562E+04 11880   0.832E+02
DAV:   4    -0.493448711145E+03   -0.61297E+03   -0.55641E+03 12984   0.569E+02
DAV:   5    -0.628782247723E+03   -0.13533E+03   -0.13010E+03 13048   0.345E+02
DAV:   6    -0.649060794669E+03   -0.20279E+02   -0.20007E+02 13040   0.138E+02    0.677E+01
DAV:   7    -0.447470733873E+03    0.20159E+03   -0.12015E+02 11760   0.167E+02    0.380E+01
DAV:   8    -0.448768249241E+03   -0.12975E+01   -0.17411E+02 12616   0.124E+02    0.461E+01
DAV:   9    -0.437772589978E+03    0.10996E+02   -0.36118E+01 12640   0.861E+01    0.314E+01
DAV:  10    -0.437286657421E+03    0.48593E+00   -0.40813E+00 12832   0.151E+01    0.305E+01
DAV:  11    -0.437087761717E+03    0.19890E+00   -0.15471E+00 12432   0.124E+01    0.238E+01
DAV:  12    -0.441768061163E+03   -0.46803E+01   -0.27112E+01 12104   0.550E+01    0.293E+01
DAV:  13    -0.436677764438E+03    0.50903E+01   -0.10544E+01 12632   0.282E+01    0.150E+01
DAV:  14    -0.436426818633E+03    0.25095E+00   -0.21705E+00 12896   0.111E+01    0.923E+00
DAV:  15    -0.436359732014E+03    0.67087E-01   -0.35445E-01 12496   0.572E+00    0.755E+00
DAV:  16    -0.436389581813E+03   -0.29850E-01   -0.11597E-01 11936   0.498E+00    0.601E+00
DAV:  17    -0.436187904154E+03    0.20168E+00   -0.12789E+00 12080   0.826E+00    0.630E-01
DAV:  18    -0.436197064971E+03   -0.91608E-02   -0.11728E-01 13032   0.391E+00    0.872E-01
DAV:  19    -0.436197028326E+03    0.36645E-04   -0.89845E-03 12984   0.105E+00    0.699E-01
DAV:  20    -0.436195025084E+03    0.20032E-02   -0.61071E-03 12488   0.751E-01    0.358E-01
DAV:  21    -0.436195413982E+03   -0.38890E-03   -0.10591E-03 10952   0.854E-01    0.331E-01
DAV:  22    -0.436194927701E+03    0.48628E-03   -0.10686E-03 12416   0.415E-01    0.130E-01
DAV:  23    -0.436194880829E+03    0.46872E-04   -0.96804E-04 11624   0.417E-01    0.391E-02
DAV:  24    -0.436194900618E+03   -0.19788E-04   -0.16132E-04  9224   0.223E-01    0.461E-02
DAV:  25    -0.436194914707E+03   -0.14089E-04   -0.12169E-05  4832   0.109E-01    0.306E-02
DAV:  26    -0.436194948500E+03   -0.33793E-04   -0.74254E-05  6584   0.222E-01    0.204E-02
DAV:  27    -0.436194958725E+03   -0.10225E-04   -0.10977E-04  8160   0.929E-02
   1 F= -.43619496E+03 E0= -.43619496E+03  d E =-.686138E-20  mag=     4.0000
```

Its density was then held while many empty bands were found on other meshes. ε₂ is the sum of the squared dipoles of all the vertical transitions at each energy, broadened by Gaussians of 0.1 eV, since tetrahedra need too much memory in so large a cell. This treats electrons and holes as independent, so it has no excitons, no local fields and no transitions that need a phonon. These are the optical run's main settings.

```
ENCUT = 600
NBANDS = 334
ISMEAR = 0
SIGMA = 0.1
ISPIN = 2
LDAU = True
LDAUL = -1 -1 -1 2 -1
LDAUU = 0.0 0.0 0.0 3.4 0.0
METAGGA = R2SCAN
LUSE_VDW = True
BPARAM = 11.95
CPARAM = 0.0093
ICHARG = 11
LOPTICS = True
OMEGAMAX = 120
NEDOS = 12001
CSHIFT = 1e-06
```

#### Convergence

On the 2×2×2 mesh VASP's real part begins with the static tensor:

```
  frequency dependent      REAL DIELECTRIC FUNCTION (independent particle, no local field effects) density-density
     E(ev)        X           Y           Z
    0.000000    4.512185    4.603995    4.361309
```

On the 3×3×3 mesh VASP's real part begins with the static tensor:

```
  frequency dependent      REAL DIELECTRIC FUNCTION (independent particle, no local field effects) density-density
     E(ev)        X           Y           Z
    0.000000    4.507746    4.599569    4.360616
```

| Mesh | Distinct points | Bands | Complete to (eV) | Least direct gap (eV) | ε₁(0) along x | Along y | Along z | Mean |
| --- | --- | --- | --- | --- | --- | --- | --- | --- |
| 2×2×2 | 8 | 336 | 24.05 | 1.039 | 4.511 | 4.603 | 4.361 | 4.492 |
| 3×3×3 | 14 | 336 | 24.14 | 1.042 | 4.507 | 4.599 | 4.360 | 4.489 |

A run is complete up to its top band's lowest level, measured from the valence top. VASP rounds the number of bands up to suit its processors, so two meshes can have unlike numbers. The finer mesh is the one used from here on. As a check, the static limit was also summed directly from the dipoles at the mesh's points, as ε = 1 + (8π e²/V) Σ w r²/ΔE, where r² is the squared dipole as a mean over x, y and z, with e² = 14.400 eV Å, V = 578.73 Å³ and w each point's weight with its spins. That gives 4.489, against 4.489 from VASP. Up to 22 eV, where both runs are complete, this sum is 4.391 on the coarser mesh and 4.387 on the finer. The table shows how this sum and the oscillator strengths build up with the transitions' energy.

| Up to (eV) | ε₁(0) so far | Electrons' worth of strength |
| --- | --- | --- |
| 2 | 1.095 | 0.13 |
| 3 | 1.293 | 0.69 |
| 4 | 1.597 | 2.29 |
| 5 | 2.143 | 6.91 |
| 6 | 2.588 | 12.61 |
| 7 | 2.971 | 19.33 |
| 8 | 3.275 | 26.52 |
| 9 | 3.561 | 35.15 |
| 10 | 3.741 | 41.91 |
| 12 | 3.942 | 51.89 |
| 14 | 4.075 | 61.30 |
| 16 | 4.177 | 70.88 |
| 18 | 4.264 | 81.44 |
| 20 | 4.331 | 91.47 |
| 22 | 4.387 | 101.97 |
| 24 | 4.427 | 110.69 |
| 26 | 4.451 | 116.91 |
| 28 | 4.462 | 120.26 |
| 30 | 4.465 | 121.46 |
| all | 4.489 | 141.23 |

A complete set of bands would give about the cell's 324 electrons, so 183 are missing, all in transitions above 24.14 eV. One electron's strength at the energy ΔE adds (4π e² ħ²/mV)/ΔE² = 2.38 eV²/ΔE² to the static permittivity. So the permittivity here is too low, by at most 183 × 2.38/24.14² = 0.75, and by less as far as those transitions lie higher.

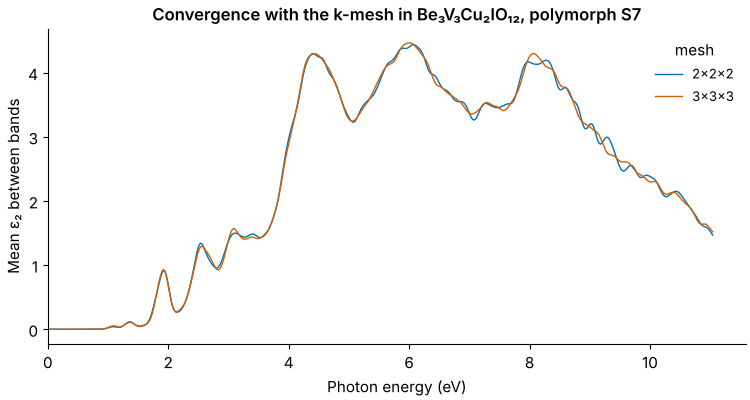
The mean ε₂ of transitions between bands on each k-mesh, as calculated, with no shift and no further smoothing.

#### The gap

The band edges were sought on the finer mesh and in a further run at the held density, at Γ and at the points where the band edges lay without a U. These are VASP's levels in eV round the gap, where the edges and the least direct gap lie.

```
 spin component 2
 k-point     1 :       0.0000    0.0000    0.3333
  band No.  band energies     occupation
    159       1.6997      1.00000
    160       1.9500      1.00000
    161       2.9915      0.00000
    162       3.2804      0.00000
```

So r²SCAN+rVV10+U has the valence top at (0, 0, 0.333), spin 2 and the conduction bottom at (0, 0, 0.333), spin 2, and its gap is 2.9915 − 1.9500 = 1.041 eV. The least direct gap is 1.042 eV, at (0, 0, 0.333), spin 2.

A semilocal functional tends to make gaps too narrow, so the levels were calculated again in the hybrid HSE06, with no U. A gap needs fewer k-points than a spectrum does. It was run at 500 eV on a 2×2×2 mesh, with the points where the band edges lay without a U added at no weight where the mesh lacks them. r²SCAN+U was run first with the same settings and no rVV10, to give the starting orbitals and a gap to compare with.

```
 spin component 1
 k-point     1 :       0.0000    0.0000    0.0000
  band No.  band energies     occupation
    163       1.6183      1.00000
    164       1.8653      1.00000
    165       4.3296      0.00000
    166       4.4923      0.00000
 k-point     2 :       0.5000    0.0000    0.0000
  band No.  band energies     occupation
    163       1.5793      1.00000
    164       1.8351      1.00000
    165       4.3007      0.00000
    166       4.4531      0.00000
 k-point     3 :       0.0000    0.5000    0.0000
  band No.  band energies     occupation
    163       1.6021      1.00000
    164       1.8324      1.00000
    165       4.3055      0.00000
    166       4.4554      0.00000
 k-point     4 :       0.5000    0.5000    0.0000
  band No.  band energies     occupation
    163       1.5939      1.00000
    164       1.8419      1.00000
    165       4.2506      0.00000
    166       4.3866      0.00000
 k-point     5 :       0.0000    0.0000    0.5000
  band No.  band energies     occupation
    163       1.6229      1.00000
    164       1.8653      1.00000
    165       4.3339      0.00000
    166       4.4724      0.00000
 k-point     6 :       0.5000    0.0000    0.5000
  band No.  band energies     occupation
    163       1.5796      1.00000
    164       1.8320      1.00000
    165       4.2907      0.00000
    166       4.4515      0.00000
 k-point     7 :       0.0000    0.5000    0.5000
  band No.  band energies     occupation
    163       1.5945      1.00000
    164       1.8306      1.00000
    165       4.3101      0.00000
    166       4.4624      0.00000
 k-point     8 :       0.5000    0.5000    0.5000
  band No.  band energies     occupation
    163       1.5972      1.00000
    164       1.8358      1.00000
    165       4.2436      0.00000
    166       4.3983      0.00000
 k-point     9 :       0.0000    0.0000    0.3333
  band No.  band energies     occupation
    163       1.6220      1.00000
    164       1.8652      1.00000
    165       4.3328      0.00000
    166       4.4770      0.00000
 spin component 2
 k-point     1 :       0.0000    0.0000    0.0000
  band No.  band energies     occupation
    159       1.7109      1.00000
    160       1.9584      1.00000
    161       2.9918      0.00000
    162       3.2599      0.00000
 k-point     2 :       0.5000    0.0000    0.0000
  band No.  band energies     occupation
    159       1.6729      1.00000
    160       1.9367      1.00000
    161       3.0334      0.00000
    162       3.3605      0.00000
 k-point     3 :       0.0000    0.5000    0.0000
  band No.  band energies     occupation
    159       1.6807      1.00000
    160       1.9301      1.00000
    161       2.9996      0.00000
    162       3.4239      0.00000
 k-point     4 :       0.5000    0.5000    0.0000
  band No.  band energies     occupation
    159       1.6372      1.00000
    160       1.9351      1.00000
    161       3.0413      0.00000
    162       3.4531      0.00000
 k-point     5 :       0.0000    0.0000    0.5000
  band No.  band energies     occupation
    159       1.7134      1.00000
    160       1.9640      1.00000
    161       2.9885      0.00000
    162       3.2830      0.00000
 k-point     6 :       0.5000    0.0000    0.5000
  band No.  band energies     occupation
    159       1.6572      1.00000
    160       1.9368      1.00000
    161       3.0351      0.00000
    162       3.3338      0.00000
 k-point     7 :       0.0000    0.5000    0.5000
  band No.  band energies     occupation
    159       1.6774      1.00000
    160       1.9301      1.00000
    161       2.9979      0.00000
    162       3.3980      0.00000
 k-point     8 :       0.5000    0.5000    0.5000
  band No.  band energies     occupation
    159       1.6477      1.00000
    160       1.9279      1.00000
    161       3.0345      0.00000
    162       3.4237      0.00000
 k-point     9 :       0.0000    0.0000    0.3333
  band No.  band energies     occupation
    159       1.7127      1.00000
    160       1.9627      1.00000
    161       2.9893      0.00000
    162       3.2763      0.00000
```

Its gap is 2.9885 − 1.9640 = 1.025 eV, and its least direct gap among these few points 1.024 eV. The hybrid then took these settings and cycles.

```
ENCUT = 500
NBANDS = 184
ISPIN = 2
GGA = PE
LHFCALC = True
HFSCREEN = 0.20787
PRECFOCK = Fast
```

```
       N       E                     dE             d eps       ncg     rms          rms(c)
DAV:   1    -0.374695018824E+03   -0.37470E+03   -0.65426E+00 12320   0.365E+01    0.396E+00
DAV:   2    -0.374419221454E+03    0.27580E+00   -0.70534E-01 11712   0.151E+01    0.195E+00
DAV:   3    -0.374421240590E+03   -0.20191E-02   -0.42212E-01 12568   0.800E+00    0.190E+00
DAV:   4    -0.374424766966E+03   -0.35264E-02   -0.54865E-02 11944   0.257E+00    0.146E+00
DAV:   5    -0.374420032683E+03    0.47343E-02   -0.31455E-02 11376   0.217E+00    0.894E-01
DAV:   6    -0.374421145704E+03   -0.11130E-02   -0.21169E-03  5192   0.129E+00    0.657E-01
DAV:   7    -0.374420696831E+03    0.44887E-03   -0.16210E-03  4920   0.793E-01    0.485E-01
DAV:   8    -0.374420802007E+03   -0.10518E-03   -0.32678E-03  5616   0.521E-01
   1 F= -.37442080E+03 E0= -.37442080E+03  d E =-.415426E-17  mag=     4.0000
```

These are its levels at every point that was run.

```
 spin component 1
 k-point     1 :       0.0000    0.0000    0.0000
  band No.  band energies     occupation
    163       1.1641      1.00000
    164       1.4069      1.00000
    165       4.8198      0.00000
    166       4.9824      0.00000
 k-point     2 :       0.5000    0.0000    0.0000
  band No.  band energies     occupation
    163       1.1277      1.00000
    164       1.3801      1.00000
    165       4.7866      0.00000
    166       4.9420      0.00000
 k-point     3 :       0.0000    0.5000    0.0000
  band No.  band energies     occupation
    163       1.1541      1.00000
    164       1.3769      1.00000
    165       4.7935      0.00000
    166       4.9420      0.00000
 k-point     4 :       0.5000    0.5000    0.0000
  band No.  band energies     occupation
    163       1.1444      1.00000
    164       1.3857      1.00000
    165       4.7301      0.00000
    166       4.8680      0.00000
 k-point     5 :       0.0000    0.0000    0.5000
  band No.  band energies     occupation
    163       1.1699      1.00000
    164       1.4072      1.00000
    165       4.8257      0.00000
    166       4.9606      0.00000
 k-point     6 :       0.5000    0.0000    0.5000
  band No.  band energies     occupation
    163       1.1290      1.00000
    164       1.3776      1.00000
    165       4.7746      0.00000
    166       4.9415      0.00000
 k-point     7 :       0.0000    0.5000    0.5000
  band No.  band energies     occupation
    163       1.1476      1.00000
    164       1.3760      1.00000
    165       4.7980      0.00000
    166       4.9503      0.00000
 k-point     8 :       0.5000    0.5000    0.5000
  band No.  band energies     occupation
    163       1.1466      1.00000
    164       1.3797      1.00000
    165       4.7214      0.00000
    166       4.8826      0.00000
 k-point     9 :       0.0000    0.0000    0.3333
  band No.  band energies     occupation
    163       1.1688      1.00000
    164       1.4072      1.00000
    165       4.8242      0.00000
    166       4.9657      0.00000
 spin component 2
 k-point     1 :       0.0000    0.0000    0.0000
  band No.  band energies     occupation
    159       1.2786      1.00000
    160       1.5294      1.00000
    161       3.3305      0.00000
    162       3.6174      0.00000
 k-point     2 :       0.5000    0.0000    0.0000
  band No.  band energies     occupation
    159       1.2442      1.00000
    160       1.5101      1.00000
    161       3.3734      0.00000
    162       3.7282      0.00000
 k-point     3 :       0.0000    0.5000    0.0000
  band No.  band energies     occupation
    159       1.2517      1.00000
    160       1.5015      1.00000
    161       3.3410      0.00000
    162       3.8024      0.00000
 k-point     4 :       0.5000    0.5000    0.0000
  band No.  band energies     occupation
    159       1.2123      1.00000
    160       1.5062      1.00000
    161       3.3820      0.00000
    162       3.8352      0.00000
 k-point     5 :       0.0000    0.0000    0.5000
  band No.  band energies     occupation
    159       1.2814      1.00000
    160       1.5340      1.00000
    161       3.3272      0.00000
    162       3.6468      0.00000
 k-point     6 :       0.5000    0.0000    0.5000
  band No.  band energies     occupation
    159       1.2307      1.00000
    160       1.5100      1.00000
    161       3.3764      0.00000
    162       3.7012      0.00000
 k-point     7 :       0.0000    0.5000    0.5000
  band No.  band energies     occupation
    159       1.2489      1.00000
    160       1.5025      1.00000
    161       3.3390      0.00000
    162       3.7684      0.00000
 k-point     8 :       0.5000    0.5000    0.5000
  band No.  band energies     occupation
    159       1.2204      1.00000
    160       1.5005      1.00000
    161       3.3755      0.00000
    162       3.7950      0.00000
 k-point     9 :       0.0000    0.0000    0.3333
  band No.  band energies     occupation
    159       1.2807      1.00000
    160       1.5330      1.00000
    161       3.3281      0.00000
    162       3.6380      0.00000
```

The valence top lies at (0, 0, 0.5) in spin 2 and the conduction bottom at (0, 0, 0.5) in spin 2, so the gap is 3.3272 − 1.5340 = 1.793 eV. Among these points the least direct gap is 1.793 eV, at (0, 0, 0.5). At the same settings the hybrid thus changes the gap by +0.769 eV. Those settings, with no rVV10, a lower cutoff and fewer points, take the gap from r²SCAN+rVV10+U's 1.041 to 1.024 eV, which no error bar here covers. Against the gap of the spectrum's own bands, HSE06's lies 1.7932 − 1.0415 = 0.7517 eV higher. Moving all their empty levels up by that puts their least direct gap at 1.042 + 0.752 = 1.79 eV.

These are the gaps within each spin, from the levels of those two runs.

| Spin | r²SCAN+U (eV) | HSE06 (eV) | Change |
| --- | --- | --- | --- |
| 1 | 2.379 | 3.314 | +0.935 |
| 2 | 1.025 | 1.793 | +0.768 |

For an error bar both were run again on a 2×2×1 mesh. First r²SCAN+U, then HSE06:

```
 spin component 2
 k-point     5 :       0.0000    0.0000    0.3333
  band No.  band energies     occupation
    159       1.7197      1.00000
    160       1.9697      1.00000
    161       3.0007      0.00000
    162       3.2883      0.00000
```

```
 spin component 2
 k-point     5 :       0.0000    0.0000    0.3333
  band No.  band energies     occupation
    159       1.2865      1.00000
    160       1.5385      1.00000
    161       3.3287      0.00000
    162       3.6380      0.00000
```

Here the gaps are 3.0007 − 1.9697 = 1.031 eV and 3.3287 − 1.5385 = 1.790 eV, so the hybrid's change is +0.759 eV. HSE06's gaps on the two meshes differ by |1.7932 − 1.7902| = 0.0030 eV.

Heavy atoms' orbitals make up part of the band edges, so r²SCAN+U was also run with spinors and spin–orbit coupling, self-consistently on a 2×2×2 mesh with the points where the band edges lay without a U added, and with the spins along z. Without the coupling it gave edges that are already printed above. These are the edges with it, where each level holds one electron.

```
 k-point     5 :       0.0000    0.0000    0.5000
  band No.  band energies     occupation
    321       1.7264      1.00000
    322       1.7950      1.00000
    323       1.9409      1.00000
    324       2.0258      1.00000
    325       3.0144      0.00000
    326       3.3043      0.00000
    327       3.5443      0.00000
    328       3.6042      0.00000
```

The gap goes from 2.9885 − 1.9640 = 1.025 eV to 3.0144 − 2.0258 = 0.989 eV, a change of -0.036 eV. Added to HSE06's gap, that gives 1.76 eV. The spectrum below leaves the coupling out.

#### Which transitions are allowed

A transition's oscillator strength along an axis is f = ΔE |r|² / (ħ²/2m), with r the dipole between its two states, read from VASP's file WAVEDER. It is added up over degenerate levels, for one spin. ħ²/2m is 3.810 eV Å². Here and below, physical constants are CODATA's. V1 is the highest filled band and C1 the lowest empty one. Here a transition counts as allowed if f reaches 0.05 along some axis, as forbidden if it stays under 0.001, and as weak in between. These are the lowest at the points of the further run, among those from at most the 11 highest filled bands to at most the 7 lowest empty ones, with r²SCAN+rVV10+U's own energies.

At (0, 0, 0.333):

| ΔE (eV) | Spin | From | To | r² along x, y, z (Å²) | f along x | f along y | f along z | Kind |
| --- | --- | --- | --- | --- | --- | --- | --- | --- |
| 1.041 | 2 | V1 (I p 74% and O p 19%) | C1 (Cu d 66% and O p 12%) | 0.0155, 0.0033, 0.0287 | 0.0042 | 0.0009 | 0.0078 | weak |
| 1.292 | 2 | V2 (I p 71% and O p 23%) | C1 (Cu d 66% and O p 12%) | 0.0767, 0.0006, 0.0015 | 0.0260 | 0.0002 | 0.0005 | weak |
| 1.330 | 2 | V1 (I p 74% and O p 19%) | C2 (Cu d 64% and V d 17%) | 0.0013, 0.0117, 0.0034 | 0.0005 | 0.0041 | 0.0012 | weak |
| 1.581 | 2 | V2 (I p 71% and O p 23%) | C2 (Cu d 64% and V d 17%) | 0.0008, 0.0058, 0.0012 | 0.0003 | 0.0024 | 0.0005 | weak |
| 1.607 | 2 | V1 (I p 74% and O p 19%) | C3 (Cu d 62%, V d 17% and O p 12%) | 0.0005, 0.0154, 0.0010 | 0.0002 | 0.0065 | 0.0004 | weak |
| 1.645 | 2 | V1 (I p 74% and O p 19%) | C4 (Cu d 66%, V d 13% and O p 12%) | 0.0032, 0.0020, 0.0118 | 0.0014 | 0.0008 | 0.0051 | weak |
| 1.844 | 2 | V3 (I p 37%, O p 32% and Cu d 22%) | C1 (Cu d 66% and O p 12%) | 0.0902, 0.0768, 0.0865 | 0.0437 | 0.0371 | 0.0419 | weak |
| 1.857 | 2 | V2 (I p 71% and O p 23%) | C3 (Cu d 62%, V d 17% and O p 12%) | 0.0068, 0.0035, 0.0011 | 0.0033 | 0.0017 | 0.0005 | weak |
| 1.895 | 2 | V2 (I p 71% and O p 23%) | C4 (Cu d 66%, V d 13% and O p 12%) | 0.0012, 0.0038, 0.0014 | 0.0006 | 0.0019 | 0.0007 | weak |
| 1.960 | 2 | V4 (O p 50%, Cu d 25% and I p 16%) | C1 (Cu d 66% and O p 12%) | 0.2164, 0.0632, 0.0661 | 0.1113 | 0.0325 | 0.0340 | allowed |
| 2.102 | 2 | V5 (O p 57%, Cu d 18% and I p 18%) | C1 (Cu d 66% and O p 12%) | 0.0137, 0.0075, 0.0006 | 0.0076 | 0.0042 | 0.0003 | weak |
| 2.133 | 2 | V3 (I p 37%, O p 32% and Cu d 22%) | C2 (Cu d 64% and V d 17%) | 0.0183, 0.0299, 0.0277 | 0.0103 | 0.0168 | 0.0155 | weak |

At Γ:

| ΔE (eV) | Spin | From | To | r² along x, y, z (Å²) | f along x | f along y | f along z | Kind |
| --- | --- | --- | --- | --- | --- | --- | --- | --- |
| 1.048 | 2 | V1 (I p 74% and O p 19%) | C1 (Cu d 66% and O p 12%) | 0.0134, 0.0020, 0.0079 | 0.0037 | 0.0005 | 0.0022 | weak |
| 1.296 | 2 | V2 (I p 72% and O p 23%) | C1 (Cu d 66% and O p 12%) | 0.0671, 0.0011, 0.0020 | 0.0228 | 0.0004 | 0.0007 | weak |
| 1.319 | 2 | V1 (I p 74% and O p 19%) | C2 (Cu d 64% and V d 17%) | 0.0017, 0.0063, 0.0087 | 0.0006 | 0.0022 | 0.0030 | weak |
| 1.567 | 2 | V2 (I p 72% and O p 23%) | C2 (Cu d 64% and V d 17%) | 0.0005, 0.0101, 0.0031 | 0.0002 | 0.0042 | 0.0013 | weak |
| 1.645 | 2 | V1 (I p 74% and O p 19%) | C3 (Cu d 64%, V d 14% and O p 12%) | 0.0028, 0.0017, 0.0000 | 0.0012 | 0.0007 | 0.0000 | weak |
| 1.672 | 2 | V1 (I p 74% and O p 19%) | C4 (Cu d 65%, V d 14% and O p 12%) | 0.0019, 0.0274, 0.0002 | 0.0008 | 0.0120 | 0.0001 | weak |
| 1.827 | 2 | V3 (I p 37%, O p 29% and Cu d 25%) | C1 (Cu d 66% and O p 12%) | 0.1284, 0.1020, 0.1656 | 0.0616 | 0.0489 | 0.0795 | allowed |
| 1.892 | 2 | V2 (I p 72% and O p 23%) | C3 (Cu d 64%, V d 14% and O p 12%) | 0.0005, 0.0046, 0.0085 | 0.0003 | 0.0023 | 0.0042 | weak |
| 1.919 | 2 | V2 (I p 72% and O p 23%) | C4 (Cu d 65%, V d 14% and O p 12%) | 0.0077, 0.0010, 0.0002 | 0.0039 | 0.0005 | 0.0001 | weak |
| 2.001 | 2 | V4 (O p 43%, Cu d 29% and I p 19%) | C1 (Cu d 66% and O p 12%) | 0.2068, 0.0549, 0.0437 | 0.1086 | 0.0289 | 0.0229 | allowed |
| 2.068 | 2 | V5 (O p 75% and I p 11%) | C1 (Cu d 66% and O p 12%) | 0.0063, 0.0184, 0.0025 | 0.0034 | 0.0100 | 0.0013 | weak |
| 2.098 | 2 | V3 (I p 37%, O p 29% and Cu d 25%) | C2 (Cu d 64% and V d 17%) | 0.0004, 0.0142, 0.0833 | 0.0002 | 0.0078 | 0.0459 | weak |

The lowest transition, at (0, 0, 0.333), goes from I p 74% and O p 19% to Cu d 66% and O p 12%. It is weak, with f = 0.008 along z. The lowest allowed one at the points listed lies 0.786 eV higher, at Γ.

#### The spectrum

These are rows of VASP's imaginary part, every 0.1 eV and then every 0.5, on the 3×3×3 mesh, from just under the gap, before any shift.

```
  frequency dependent IMAGINARY DIELECTRIC FUNCTION (independent particle, no local field effects) density-density
     E(ev)      X         Y         Z
    0.800000    0.000039    0.000010    0.000049
    0.900000    0.002959    0.000809    0.002835
    1.000000    0.040005    0.011099    0.026935
    1.100000    0.092031    0.025433    0.044233
    1.200000    0.066429    0.015359    0.018748
    1.300000    0.134808    0.063003    0.063242
    1.400000    0.104847    0.114706    0.104171
    1.500000    0.033227    0.069845    0.042066
    1.600000    0.047419    0.091214    0.042213
    1.700000    0.143373    0.184961    0.158527
    1.800000    0.497646    0.471609    0.566640
    1.900000    1.113798    0.852424    0.750723
    2.000000    0.935631    0.675219    0.453554
    2.100000    0.289901    0.386712    0.205345
    2.200000    0.246027    0.456044    0.222364
    2.300000    0.486954    0.520889    0.375104
    2.400000    0.825328    0.786684    0.850809
    2.500000    1.275505    1.345193    1.017964
    2.600000    1.327427    1.554513    0.883285
    2.700000    0.982481    1.530149    0.852744
    2.800000    0.721778    1.111874    0.996246
    2.900000    0.817386    1.061252    1.213826
    3.000000    1.195434    1.381784    1.565622
    3.100000    1.486793    1.516945    1.687261
    3.200000    1.494661    1.416100    1.422486
    3.300000    1.632166    1.247869    1.370787
    3.400000    1.684310    1.206656    1.420074
    3.500000    1.475877    1.360849    1.377514
    3.600000    1.442213    1.608394    1.367196
    3.700000    1.595888    1.815082    1.450954
    3.800000    1.818343    2.183247    1.775256
    3.900000    2.280253    2.788251    2.169911
    4.000000    2.943649    3.262882    2.459796
    4.100000    3.672243    3.482456    2.748416
    4.200000    4.327373    3.959104    3.086595
    4.300000    4.530402    4.256121    3.787688
    4.400000    4.252676    4.307983    4.297789
    4.500000    4.233032    4.277522    4.291619
    4.600000    4.178950    4.261339    4.029510
    4.700000    3.995477    4.230435    3.789799
    4.800000    3.824746    4.120862    3.327324
    4.900000    3.618352    3.886686    2.975896
    5.000000    3.367483    3.661011    2.803745
    5.100000    3.286934    3.612179    2.900374
    5.200000    3.483537    3.649947    3.053054
    5.300000    3.789047    3.751172    3.022754
    5.400000    4.151580    3.860671    3.089392
    5.500000    4.501685    3.980329    3.216672
    5.600000    4.667110    4.195911    3.380145
    5.700000    4.490299    4.261745    3.658643
    5.800000    4.373187    4.535374    3.843234
    5.900000    4.474873    4.891709    3.897988
    6.000000    4.381302    4.912986    4.093302
    6.100000    4.128686    4.725089    4.387265
    6.200000    3.895763    4.415201    4.587005
    6.300000    3.793710    4.037955    4.617696
    6.400000    3.513702    3.725839    4.503786
    6.500000    3.195365    3.660422    4.515908
    6.600000    3.054395    3.575828    4.508709
    6.700000    2.988552    3.477721    4.482369
    6.800000    3.057363    3.450542    4.245358
    6.900000    3.124584    3.404209    3.919630
    7.000000    3.148931    3.302156    3.631546
    7.100000    3.231433    3.308337    3.563647
    7.200000    3.366519    3.444508    3.590284
    7.300000    3.390301    3.474857    3.761027
    7.400000    3.282638    3.446924    3.752821
    7.500000    3.143445    3.465877    3.722915
    7.600000    2.943885    3.419427    3.901523
    7.700000    2.937628    3.540926    4.103868
    7.800000    3.072225    3.737393    4.294009
    7.900000    3.357816    4.270374    4.361525
    8.000000    3.684183    4.761613    4.314229
    8.100000    3.962836    4.675139    4.223046
    8.200000    4.011973    4.313109    4.211941
    8.300000    4.006823    4.232097    4.001140
    8.400000    4.162808    4.199260    3.708369
    8.500000    4.133800    3.744135    3.589549
    8.600000    4.146213    3.477200    3.694428
    8.700000    3.834553    3.368444    3.617712
    8.800000    3.337889    3.302960    3.419783
    8.900000    3.210714    3.267625    3.222384
    9.000000    3.166576    3.169202    3.146855
    9.100000    3.107417    3.232405    2.872710
    9.200000    2.980895    3.213767    2.575236
    9.300000    2.919511    2.980819    2.340477
    9.400000    2.901553    2.867763    2.356333
    9.500000    2.770421    2.788128    2.288117
    9.600000    3.074838    2.669403    2.080072
    9.700000    3.058027    2.597965    1.954506
    9.800000    2.786138    2.542098    1.948062
    9.900000    2.674215    2.517588    1.921419
   10.000000    2.572053    2.500029    1.848663
   10.100000    2.539993    2.581662    1.765390
   10.200000    2.270340    2.474643    1.744214
   10.300000    2.249824    2.292652    1.785377
   10.400000    2.297395    2.249813    1.849757
   10.500000    2.178233    2.148601    1.825281
   10.600000    2.139112    2.032755    1.677303
   10.700000    2.120447    1.853023    1.584222
   10.800000    1.929362    1.672999    1.425988
   10.900000    1.919626    1.649776    1.355301
   11.000000    1.738694    1.656062    1.296052
   11.500000    1.577626    1.554270    1.218434
   12.000000    1.431949    1.454486    1.265117
   12.500000    1.528194    1.381498    1.406081
   13.000000    1.399845    1.365736    1.419381
   13.500000    1.297086    1.241050    1.367847
   14.000000    1.209373    1.252929    1.283094
   14.500000    1.167641    1.178240    1.289987
   15.000000    1.144559    1.126429    1.225975
   15.500000    1.146763    1.130988    1.268611
   16.000000    1.185864    1.173367    1.283855
   16.500000    1.196909    1.183361    1.311808
   17.000000    1.091010    1.140923    1.249343
   17.500000    1.074519    1.067737    1.209544
   18.000000    1.063892    1.042575    1.166664
   18.500000    1.039421    0.978986    1.073164
   19.000000    0.979889    0.954286    1.053011
   19.500000    0.888413    0.929195    0.948458
   20.000000    0.882362    0.893550    0.932938
   20.500000    0.864308    0.893225    0.900011
   21.000000    1.092939    1.062957    1.103008
   21.500000    0.903383    0.918806    0.954519
   22.000000    0.872190    0.865634    0.817671
   22.500000    0.800075    0.822657    0.751255
   23.000000    0.717082    0.731869    0.722589
   23.500000    0.652446    0.629107    0.611107
   24.000000    0.592677    0.549159    0.533563
```

Every transition under 30 eV was moved up by the 0.752 eV that brings the gap to HSE06's, with its dipole kept, and ε₁ was found again. That takes the mean static permittivity from 4.49 to 4.09, with principal values from 3.96 to 4.21.

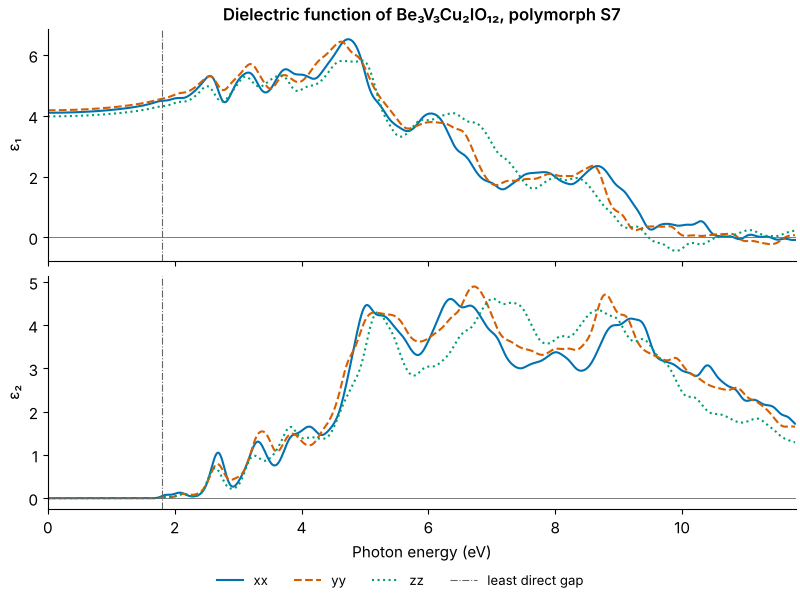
The real (top) and imaginary (bottom) diagonal parts of the dielectric tensor from independent transitions in r²SCAN+rVV10+U, moved up by 0.75 eV to HSE06's gap, smoothed by 0.05 eV.

The table gives the tensor that results, in the axes above, each value as a mean over 0.02 eV. The complex index is n + ik = √ε, the absorption coefficient is α = 4πk/λ, and the reflectance face on is |(√ε − 1)/(√ε + 1)|². In the table n, k and α are those of the mean of the tensor's diagonal, and R is the mean over its three principal polarisations.

| Energy (eV) | ε₁ xx | ε₁ yy | ε₁ zz | ε₁ xy | ε₁ xz | ε₁ yz | ε₂ xx | ε₂ yy | ε₂ zz | ε₂ xy | ε₂ xz | ε₂ yz | n | k | α (1/µm) | R (%) |
| --- | --- | --- | --- | --- | --- | --- | --- | --- | --- | --- | --- | --- | --- | --- | --- | --- |
| 0.0 | 4.10 | 4.18 | 3.98 | 0.04 | 0.06 | 0.02 | 0.00 | 0.00 | 0.00 | 0.00 | 0.00 | 0.00 | 2.022 | 0.000 | 0.00 | 11.4 |
| 0.5 | 4.12 | 4.21 | 4.00 | 0.04 | 0.06 | 0.02 | 0.00 | 0.00 | 0.00 | 0.00 | 0.00 | 0.00 | 2.028 | 0.000 | 0.00 | 11.5 |
| 0.8 | 4.16 | 4.24 | 4.03 | 0.04 | 0.07 | 0.02 | 0.00 | 0.00 | 0.00 | 0.00 | 0.00 | 0.00 | 2.036 | 0.000 | 0.00 | 11.6 |
| 0.9 | 4.18 | 4.26 | 4.05 | 0.04 | 0.07 | 0.02 | 0.00 | 0.00 | 0.00 | 0.00 | 0.00 | 0.00 | 2.040 | 0.000 | 0.00 | 11.7 |
| 1.0 | 4.20 | 4.28 | 4.07 | 0.05 | 0.07 | 0.02 | 0.00 | 0.00 | 0.00 | 0.00 | 0.00 | 0.00 | 2.044 | 0.000 | 0.00 | 11.8 |
| 1.1 | 4.22 | 4.30 | 4.09 | 0.05 | 0.07 | 0.02 | 0.00 | 0.00 | 0.00 | 0.00 | 0.00 | 0.00 | 2.050 | 0.000 | 0.00 | 11.8 |
| 1.2 | 4.24 | 4.32 | 4.11 | 0.05 | 0.07 | 0.02 | 0.00 | 0.00 | 0.00 | 0.00 | 0.00 | 0.00 | 2.055 | 0.000 | 0.00 | 11.9 |
| 1.3 | 4.27 | 4.35 | 4.13 | 0.05 | 0.08 | 0.03 | 0.00 | 0.00 | 0.00 | 0.00 | 0.00 | 0.00 | 2.062 | 0.000 | 0.00 | 12.0 |
| 1.4 | 4.30 | 4.38 | 4.16 | 0.06 | 0.08 | 0.03 | 0.00 | 0.00 | 0.00 | 0.00 | 0.00 | 0.00 | 2.069 | 0.000 | 0.00 | 12.1 |
| 1.5 | 4.34 | 4.42 | 4.19 | 0.06 | 0.09 | 0.03 | 0.00 | 0.00 | 0.00 | 0.00 | 0.00 | 0.00 | 2.078 | 0.000 | 0.00 | 12.3 |
| 1.6 | 4.39 | 4.46 | 4.23 | 0.06 | 0.10 | 0.03 | 0.00 | 0.00 | 0.00 | 0.00 | 0.00 | 0.00 | 2.088 | 0.000 | 0.00 | 12.4 |
| 1.7 | 4.45 | 4.51 | 4.28 | 0.06 | 0.11 | 0.03 | 0.00 | 0.00 | 0.00 | 0.00 | 0.00 | 0.00 | 2.102 | 0.000 | 0.00 | 12.6 |
| 1.8 | 4.50 | 4.56 | 4.32 | 0.08 | 0.11 | 0.05 | 0.07 | 0.02 | 0.04 | -0.02 | 0.03 | -0.02 | 2.112 | 0.011 | 0.20 | 12.8 |
| 1.9 | 4.50 | 4.61 | 4.34 | 0.11 | 0.09 | 0.08 | 0.08 | 0.02 | 0.03 | -0.01 | 0.03 | -0.01 | 2.118 | 0.010 | 0.20 | 12.8 |
| 2.0 | 4.59 | 4.70 | 4.43 | 0.13 | 0.12 | 0.11 | 0.09 | 0.03 | 0.03 | 0.01 | 0.02 | 0.02 | 2.139 | 0.012 | 0.24 | 13.2 |
| 2.1 | 4.58 | 4.76 | 4.47 | 0.12 | 0.13 | 0.09 | 0.14 | 0.10 | 0.10 | 0.04 | 0.03 | 0.08 | 2.146 | 0.027 | 0.58 | 13.3 |
| 2.2 | 4.62 | 4.78 | 4.48 | 0.13 | 0.14 | 0.03 | 0.06 | 0.09 | 0.07 | 0.02 | 0.02 | 0.05 | 2.151 | 0.017 | 0.38 | 13.3 |
| 2.3 | 4.79 | 4.91 | 4.60 | 0.17 | 0.18 | 0.08 | 0.03 | 0.07 | 0.03 | 0.01 | 0.00 | 0.00 | 2.183 | 0.010 | 0.24 | 13.8 |
| 2.4 | 4.99 | 5.07 | 4.80 | 0.27 | 0.30 | 0.20 | 0.08 | 0.12 | 0.07 | 0.02 | 0.02 | 0.00 | 2.226 | 0.020 | 0.48 | 14.4 |
| 2.5 | 5.27 | 5.29 | 5.03 | 0.46 | 0.46 | 0.37 | 0.27 | 0.29 | 0.33 | 0.17 | 0.23 | 0.19 | 2.281 | 0.065 | 1.65 | 15.2 |
| 2.6 | 5.36 | 5.31 | 4.84 | 0.44 | 0.33 | 0.23 | 0.81 | 0.68 | 0.73 | 0.63 | 0.61 | 0.61 | 2.280 | 0.163 | 4.29 | 15.6 |
| 2.7 | 4.72 | 4.92 | 4.46 | -0.18 | -0.19 | -0.32 | 1.18 | 0.85 | 0.65 | 0.90 | 0.75 | 0.67 | 2.178 | 0.205 | 5.60 | 14.9 |
| 2.8 | 4.34 | 4.82 | 4.49 | -0.58 | -0.50 | -0.55 | 0.56 | 0.48 | 0.29 | 0.39 | 0.31 | 0.23 | 2.136 | 0.104 | 2.95 | 13.4 |
| 2.9 | 4.78 | 5.12 | 4.78 | -0.41 | -0.34 | -0.40 | 0.21 | 0.41 | 0.20 | 0.10 | 0.04 | -0.01 | 2.214 | 0.062 | 1.83 | 14.2 |
| 3.0 | 5.19 | 5.29 | 5.07 | -0.32 | -0.23 | -0.31 | 0.36 | 0.48 | 0.26 | 0.10 | 0.01 | -0.05 | 2.278 | 0.080 | 2.44 | 15.2 |
| 3.1 | 5.39 | 5.56 | 5.35 | -0.39 | -0.21 | -0.31 | 0.64 | 0.61 | 0.59 | 0.06 | 0.01 | -0.09 | 2.335 | 0.131 | 4.13 | 16.1 |
| 3.2 | 5.46 | 5.77 | 5.18 | -0.42 | -0.26 | -0.28 | 1.04 | 1.04 | 0.98 | -0.10 | -0.06 | -0.27 | 2.349 | 0.217 | 7.04 | 16.5 |
| 3.3 | 5.10 | 5.49 | 4.95 | -0.36 | -0.15 | 0.01 | 1.38 | 1.51 | 0.98 | -0.29 | -0.22 | -0.33 | 2.294 | 0.281 | 9.41 | 16.1 |
| 3.4 | 4.74 | 5.13 | 4.99 | -0.13 | 0.03 | 0.12 | 1.17 | 1.57 | 0.84 | -0.43 | -0.18 | -0.10 | 2.242 | 0.266 | 9.17 | 15.3 |
| 3.5 | 4.82 | 4.82 | 5.18 | 0.12 | 0.08 | 0.06 | 0.82 | 1.35 | 0.91 | -0.32 | -0.09 | 0.02 | 2.234 | 0.229 | 8.13 | 15.1 |
| 3.6 | 5.20 | 5.06 | 5.30 | 0.16 | 0.07 | -0.02 | 0.72 | 1.00 | 1.09 | -0.14 | -0.01 | 0.07 | 2.286 | 0.205 | 7.47 | 15.7 |
| 3.7 | 5.53 | 5.38 | 5.36 | 0.08 | 0.04 | -0.09 | 0.98 | 1.22 | 1.37 | -0.05 | 0.02 | 0.07 | 2.343 | 0.254 | 9.54 | 16.6 |
| 3.8 | 5.53 | 5.29 | 5.12 | 0.06 | 0.02 | -0.19 | 1.40 | 1.49 | 1.69 | -0.12 | 0.04 | 0.03 | 2.328 | 0.328 | 12.64 | 16.8 |
| 3.9 | 5.34 | 5.12 | 4.78 | 0.16 | -0.01 | -0.19 | 1.48 | 1.49 | 1.56 | -0.09 | 0.04 | -0.08 | 2.278 | 0.332 | 13.11 | 16.1 |
| 4.0 | 5.37 | 5.11 | 4.87 | 0.17 | -0.06 | -0.16 | 1.55 | 1.31 | 1.36 | -0.01 | 0.07 | -0.12 | 2.283 | 0.308 | 12.50 | 16.0 |
| 4.1 | 5.30 | 5.33 | 4.98 | 0.15 | -0.16 | -0.14 | 1.68 | 1.21 | 1.40 | 0.06 | -0.04 | -0.18 | 2.303 | 0.310 | 12.89 | 16.3 |
| 4.2 | 5.18 | 5.64 | 5.00 | 0.10 | -0.03 | -0.05 | 1.60 | 1.25 | 1.41 | 0.10 | -0.18 | -0.24 | 2.317 | 0.307 | 13.07 | 16.5 |
| 4.3 | 5.37 | 5.89 | 5.13 | 0.09 | 0.11 | 0.06 | 1.43 | 1.51 | 1.37 | 0.10 | -0.09 | -0.20 | 2.356 | 0.304 | 13.27 | 17.0 |
| 4.4 | 5.68 | 6.03 | 5.36 | 0.03 | 0.10 | 0.08 | 1.52 | 1.69 | 1.38 | 0.18 | 0.02 | -0.06 | 2.406 | 0.318 | 14.18 | 17.7 |
| 4.5 | 5.94 | 6.26 | 5.67 | -0.09 | 0.02 | -0.05 | 1.69 | 1.98 | 1.59 | 0.16 | 0.06 | -0.01 | 2.466 | 0.355 | 16.20 | 18.7 |
| 4.6 | 6.30 | 6.48 | 5.82 | -0.15 | -0.04 | -0.12 | 1.99 | 2.42 | 1.97 | 0.04 | 0.03 | -0.10 | 2.525 | 0.421 | 19.63 | 19.8 |
| 4.7 | 6.54 | 6.36 | 5.80 | -0.09 | -0.05 | -0.11 | 2.59 | 3.09 | 2.31 | -0.05 | 0.02 | -0.23 | 2.551 | 0.522 | 24.88 | 20.8 |
| 4.8 | 6.51 | 6.05 | 5.79 | -0.03 | -0.17 | 0.03 | 3.30 | 3.34 | 2.61 | -0.03 | -0.02 | -0.31 | 2.546 | 0.606 | 29.46 | 21.3 |
| 4.9 | 6.16 | 5.96 | 5.78 | -0.04 | -0.19 | 0.19 | 4.01 | 3.70 | 2.87 | -0.04 | -0.23 | -0.30 | 2.540 | 0.694 | 34.49 | 21.9 |
| 5.0 | 5.42 | 5.59 | 5.86 | -0.04 | -0.03 | 0.33 | 4.53 | 4.14 | 3.41 | -0.09 | -0.41 | -0.12 | 2.504 | 0.804 | 40.75 | 22.6 |
| 5.1 | 4.68 | 5.10 | 5.43 | 0.05 | 0.25 | 0.19 | 4.38 | 4.30 | 4.09 | -0.17 | -0.41 | 0.10 | 2.417 | 0.881 | 45.51 | 22.4 |
| 5.2 | 4.46 | 4.71 | 4.64 | 0.20 | 0.43 | 0.03 | 4.21 | 4.29 | 4.37 | -0.09 | -0.24 | -0.02 | 2.334 | 0.919 | 48.46 | 22.0 |
| 5.3 | 4.16 | 4.44 | 4.01 | 0.21 | 0.41 | 0.16 | 4.24 | 4.26 | 4.14 | 0.06 | 0.01 | -0.10 | 2.253 | 0.935 | 50.23 | 21.4 |
| 5.4 | 3.84 | 4.19 | 3.67 | 0.15 | 0.32 | 0.22 | 4.09 | 4.25 | 3.92 | 0.09 | 0.03 | 0.07 | 2.184 | 0.935 | 51.19 | 20.7 |
| 5.5 | 3.67 | 3.91 | 3.33 | 0.16 | 0.37 | 0.07 | 3.90 | 4.20 | 3.58 | 0.17 | 0.10 | 0.15 | 2.117 | 0.919 | 51.24 | 19.8 |
| 5.6 | 3.54 | 3.64 | 3.31 | 0.03 | 0.29 | -0.01 | 3.75 | 4.03 | 3.14 | 0.24 | 0.20 | 0.07 | 2.066 | 0.881 | 50.03 | 18.7 |
| 5.7 | 3.48 | 3.56 | 3.49 | -0.04 | 0.23 | 0.00 | 3.49 | 3.75 | 2.87 | 0.19 | 0.20 | 0.05 | 2.046 | 0.823 | 47.52 | 17.8 |
| 5.8 | 3.65 | 3.66 | 3.77 | -0.10 | 0.22 | -0.07 | 3.30 | 3.63 | 2.82 | 0.16 | 0.21 | 0.08 | 2.075 | 0.783 | 46.00 | 17.6 |
| 5.9 | 3.95 | 3.74 | 3.89 | -0.12 | 0.20 | -0.17 | 3.34 | 3.62 | 2.98 | 0.06 | 0.27 | -0.04 | 2.115 | 0.784 | 46.87 | 18.0 |
| 6.0 | 4.09 | 3.80 | 3.84 | -0.11 | 0.13 | -0.10 | 3.63 | 3.70 | 3.06 | -0.02 | 0.29 | -0.21 | 2.136 | 0.810 | 49.28 | 18.5 |
| 6.1 | 4.07 | 3.79 | 3.91 | 0.06 | 0.11 | 0.06 | 3.96 | 3.81 | 3.04 | -0.10 | 0.31 | -0.25 | 2.151 | 0.837 | 51.77 | 19.1 |
| 6.2 | 3.90 | 3.77 | 4.00 | 0.20 | 0.00 | 0.15 | 4.33 | 3.91 | 3.15 | 0.09 | 0.39 | -0.18 | 2.159 | 0.879 | 55.26 | 19.7 |
| 6.3 | 3.50 | 3.74 | 4.05 | 0.08 | -0.18 | 0.18 | 4.61 | 4.08 | 3.28 | 0.27 | 0.29 | -0.12 | 2.151 | 0.928 | 59.24 | 20.4 |
| 6.4 | 3.01 | 3.59 | 4.11 | -0.05 | -0.18 | 0.21 | 4.60 | 4.24 | 3.51 | 0.25 | 0.11 | -0.07 | 2.124 | 0.969 | 62.86 | 20.8 |
| 6.5 | 2.79 | 3.56 | 3.99 | -0.11 | -0.08 | 0.18 | 4.40 | 4.35 | 3.77 | 0.28 | 0.00 | 0.03 | 2.105 | 0.992 | 65.37 | 20.9 |
| 6.6 | 2.68 | 3.38 | 3.82 | -0.31 | 0.06 | 0.08 | 4.43 | 4.74 | 3.89 | 0.24 | 0.00 | -0.02 | 2.091 | 1.041 | 69.61 | 21.5 |
| 6.7 | 2.33 | 2.87 | 3.80 | -0.33 | 0.14 | 0.15 | 4.47 | 4.92 | 3.96 | -0.03 | 0.11 | -0.10 | 2.045 | 1.088 | 73.88 | 22.1 |
| 6.8 | 2.02 | 2.37 | 3.72 | -0.15 | 0.13 | 0.26 | 4.26 | 4.85 | 4.25 | -0.10 | 0.21 | -0.06 | 1.989 | 1.120 | 77.17 | 22.2 |
| 6.9 | 1.85 | 1.97 | 3.47 | -0.05 | 0.08 | 0.27 | 4.00 | 4.58 | 4.49 | -0.02 | 0.30 | 0.04 | 1.927 | 1.131 | 79.13 | 22.0 |
| 7.0 | 1.81 | 1.74 | 3.10 | -0.08 | -0.02 | 0.26 | 3.84 | 4.24 | 4.64 | 0.05 | 0.38 | 0.11 | 1.871 | 1.133 | 80.36 | 21.6 |
| 7.1 | 1.62 | 1.71 | 2.74 | -0.13 | -0.18 | 0.21 | 3.71 | 3.87 | 4.56 | 0.05 | 0.33 | 0.18 | 1.809 | 1.118 | 80.42 | 20.9 |
| 7.2 | 1.56 | 1.84 | 2.63 | -0.15 | -0.18 | 0.15 | 3.33 | 3.67 | 4.47 | 0.04 | 0.22 | 0.19 | 1.779 | 1.074 | 78.39 | 19.9 |
| 7.3 | 1.73 | 1.86 | 2.41 | -0.20 | -0.23 | 0.12 | 3.12 | 3.64 | 4.54 | 0.00 | 0.24 | 0.20 | 1.770 | 1.063 | 78.66 | 19.5 |
| 7.4 | 1.88 | 1.87 | 2.15 | -0.16 | -0.28 | 0.10 | 3.01 | 3.52 | 4.50 | -0.12 | 0.15 | 0.20 | 1.751 | 1.049 | 78.70 | 19.1 |
| 7.5 | 2.05 | 1.91 | 1.82 | -0.01 | -0.30 | 0.07 | 3.00 | 3.46 | 4.38 | -0.09 | 0.11 | 0.27 | 1.736 | 1.041 | 79.14 | 18.9 |
| 7.6 | 2.12 | 1.93 | 1.62 | -0.02 | -0.35 | -0.05 | 3.10 | 3.43 | 4.09 | 0.07 | -0.04 | 0.27 | 1.718 | 1.031 | 79.40 | 18.7 |
| 7.7 | 2.12 | 1.92 | 1.59 | -0.14 | -0.19 | -0.13 | 3.13 | 3.36 | 3.77 | 0.09 | -0.16 | 0.17 | 1.700 | 1.006 | 78.47 | 18.1 |
| 7.8 | 2.15 | 2.02 | 1.77 | -0.22 | -0.08 | -0.10 | 3.19 | 3.30 | 3.58 | 0.04 | -0.11 | 0.05 | 1.714 | 0.979 | 77.42 | 17.7 |
| 7.9 | 2.14 | 2.11 | 1.90 | -0.25 | -0.03 | -0.02 | 3.30 | 3.37 | 3.57 | -0.07 | -0.08 | 0.04 | 1.736 | 0.983 | 78.71 | 17.9 |
| 8.0 | 2.00 | 2.06 | 2.00 | -0.16 | 0.01 | 0.02 | 3.40 | 3.47 | 3.67 | -0.12 | -0.02 | 0.05 | 1.742 | 1.009 | 81.78 | 18.4 |
| 8.1 | 1.83 | 2.01 | 1.90 | -0.16 | 0.00 | 0.04 | 3.32 | 3.44 | 3.77 | -0.07 | 0.04 | 0.11 | 1.719 | 1.021 | 83.84 | 18.5 |
| 8.2 | 1.76 | 2.02 | 1.88 | -0.21 | -0.04 | -0.03 | 3.23 | 3.48 | 3.71 | -0.13 | 0.03 | 0.14 | 1.708 | 1.016 | 84.45 | 18.3 |
| 8.3 | 1.75 | 2.01 | 1.97 | -0.19 | 0.00 | -0.06 | 3.03 | 3.42 | 3.80 | -0.19 | 0.04 | 0.09 | 1.706 | 1.000 | 84.16 | 18.0 |
| 8.4 | 1.95 | 2.18 | 1.93 | -0.16 | -0.02 | -0.04 | 2.93 | 3.47 | 4.00 | -0.26 | 0.10 | 0.06 | 1.737 | 0.998 | 85.00 | 18.1 |
| 8.5 | 2.15 | 2.27 | 1.78 | -0.12 | -0.07 | -0.02 | 2.99 | 3.63 | 4.21 | -0.29 | 0.11 | 0.05 | 1.764 | 1.024 | 88.19 | 18.8 |
| 8.6 | 2.33 | 2.41 | 1.51 | -0.05 | -0.09 | 0.02 | 3.19 | 3.96 | 4.33 | -0.39 | 0.12 | 0.06 | 1.794 | 1.066 | 92.92 | 19.9 |
| 8.7 | 2.36 | 2.16 | 1.21 | 0.12 | -0.20 | 0.04 | 3.52 | 4.55 | 4.37 | -0.41 | 0.13 | 0.13 | 1.799 | 1.152 | 101.56 | 21.6 |
| 8.8 | 2.20 | 1.48 | 0.95 | 0.33 | -0.24 | -0.04 | 3.84 | 4.78 | 4.26 | -0.29 | -0.01 | 0.14 | 1.748 | 1.229 | 109.60 | 23.1 |
| 8.9 | 1.87 | 0.95 | 0.79 | 0.34 | -0.14 | -0.04 | 4.02 | 4.50 | 4.21 | -0.03 | -0.08 | 0.11 | 1.675 | 1.266 | 114.17 | 23.8 |
| 9.0 | 1.64 | 0.84 | 0.48 | 0.19 | -0.10 | -0.05 | 3.99 | 4.23 | 4.15 | 0.11 | -0.02 | 0.13 | 1.617 | 1.274 | 116.25 | 23.9 |
| 9.1 | 1.51 | 0.65 | 0.30 | 0.02 | -0.12 | -0.10 | 4.10 | 4.27 | 3.83 | 0.10 | -0.04 | 0.14 | 1.576 | 1.290 | 118.96 | 24.3 |
| 9.2 | 1.17 | 0.24 | 0.33 | -0.07 | -0.09 | -0.10 | 4.17 | 3.99 | 3.63 | 0.01 | -0.05 | 0.08 | 1.509 | 1.302 | 121.45 | 24.7 |
| 9.3 | 0.91 | 0.24 | 0.39 | -0.11 | -0.06 | -0.09 | 4.13 | 3.58 | 3.63 | -0.16 | -0.04 | 0.12 | 1.471 | 1.285 | 121.10 | 24.3 |
| 9.4 | 0.49 | 0.33 | 0.17 | 0.16 | -0.04 | -0.16 | 4.05 | 3.41 | 3.71 | -0.27 | -0.03 | 0.11 | 1.426 | 1.305 | 124.37 | 24.8 |
| 9.5 | 0.20 | 0.36 | -0.07 | 0.23 | -0.04 | -0.17 | 3.59 | 3.35 | 3.53 | 0.00 | 0.05 | 0.01 | 1.352 | 1.290 | 124.24 | 24.9 |
| 9.6 | 0.36 | 0.36 | -0.18 | 0.05 | -0.13 | -0.11 | 3.23 | 3.27 | 3.30 | 0.02 | 0.04 | 0.02 | 1.313 | 1.243 | 120.98 | 24.0 |
| 9.7 | 0.45 | 0.34 | -0.19 | 0.09 | -0.14 | -0.15 | 3.18 | 3.21 | 3.17 | -0.11 | 0.02 | 0.02 | 1.302 | 1.224 | 120.36 | 23.6 |
| 9.8 | 0.45 | 0.39 | -0.38 | 0.19 | -0.21 | -0.15 | 3.13 | 3.18 | 3.04 | -0.03 | -0.05 | -0.04 | 1.279 | 1.218 | 120.97 | 23.8 |
| 9.9 | 0.39 | 0.25 | -0.46 | 0.16 | -0.12 | -0.11 | 3.08 | 3.29 | 2.74 | 0.05 | -0.13 | -0.09 | 1.244 | 1.220 | 122.41 | 24.3 |
| 10.0 | 0.39 | 0.04 | -0.39 | 0.08 | -0.10 | -0.04 | 2.93 | 3.10 | 2.43 | 0.11 | -0.07 | -0.08 | 1.190 | 1.185 | 120.06 | 23.7 |
| 10.1 | 0.43 | 0.06 | -0.18 | 0.02 | -0.14 | -0.03 | 2.92 | 2.91 | 2.33 | 0.04 | -0.11 | -0.05 | 1.188 | 1.144 | 117.14 | 22.4 |
| 10.2 | 0.41 | 0.07 | -0.19 | 0.06 | -0.10 | 0.01 | 2.81 | 2.83 | 2.35 | 0.04 | -0.14 | -0.03 | 1.175 | 1.133 | 117.18 | 22.2 |
| 10.3 | 0.60 | 0.04 | -0.25 | 0.01 | -0.10 | -0.01 | 2.90 | 2.73 | 2.19 | 0.10 | -0.17 | 0.02 | 1.170 | 1.114 | 116.33 | 22.0 |
| 10.4 | 0.33 | 0.06 | -0.16 | -0.11 | -0.02 | -0.02 | 3.13 | 2.63 | 2.01 | -0.02 | -0.21 | 0.02 | 1.155 | 1.121 | 118.14 | 22.1 |
| 10.5 | 0.05 | 0.09 | -0.02 | 0.05 | 0.04 | -0.05 | 2.92 | 2.57 | 1.94 | -0.17 | -0.16 | 0.04 | 1.122 | 1.104 | 117.47 | 21.6 |
| 10.6 | 0.04 | 0.11 | 0.02 | 0.19 | 0.05 | -0.07 | 2.73 | 2.54 | 1.95 | -0.04 | -0.12 | 0.01 | 1.110 | 1.084 | 116.45 | 21.1 |
| 10.7 | 0.02 | 0.11 | 0.02 | 0.10 | 0.05 | -0.03 | 2.61 | 2.49 | 1.89 | 0.10 | -0.08 | 0.01 | 1.091 | 1.068 | 115.79 | 20.9 |
| 10.8 | 0.04 | 0.14 | 0.06 | 0.06 | 0.00 | -0.07 | 2.56 | 2.54 | 1.81 | 0.01 | -0.10 | 0.06 | 1.091 | 1.055 | 115.45 | 20.5 |
| 10.9 | -0.10 | -0.05 | 0.14 | 0.11 | 0.05 | -0.15 | 2.42 | 2.56 | 1.75 | 0.06 | -0.17 | 0.00 | 1.058 | 1.060 | 117.06 | 20.9 |
| 11.0 | 0.04 | -0.14 | 0.23 | 0.06 | 0.15 | -0.08 | 2.22 | 2.36 | 1.75 | 0.09 | -0.12 | -0.08 | 1.038 | 1.017 | 113.41 | 19.9 |
| 11.1 | 0.10 | -0.10 | 0.24 | 0.05 | 0.17 | -0.02 | 2.29 | 2.27 | 1.82 | 0.10 | -0.02 | -0.04 | 1.051 | 1.012 | 113.86 | 19.6 |
| 11.2 | 0.01 | -0.16 | 0.15 | 0.00 | 0.11 | -0.04 | 2.25 | 2.22 | 1.86 | 0.11 | 0.05 | -0.01 | 1.027 | 1.026 | 116.51 | 20.4 |
| 11.3 | 0.03 | -0.20 | 0.04 | -0.03 | 0.04 | -0.04 | 2.15 | 2.10 | 1.75 | 0.07 | 0.07 | 0.00 | 0.989 | 1.010 | 115.67 | 20.5 |
| 11.4 | 0.01 | -0.24 | 0.05 | -0.03 | -0.01 | -0.08 | 2.15 | 1.95 | 1.64 | 0.07 | 0.04 | 0.00 | 0.963 | 0.994 | 114.86 | 20.5 |
| 11.5 | -0.11 | -0.19 | 0.03 | -0.05 | -0.01 | -0.09 | 2.03 | 1.76 | 1.51 | 0.06 | -0.01 | -0.05 | 0.916 | 0.964 | 112.31 | 20.3 |
| 11.6 | -0.02 | -0.02 | 0.12 | -0.08 | 0.02 | -0.05 | 1.90 | 1.64 | 1.38 | 0.02 | -0.02 | -0.06 | 0.912 | 0.899 | 105.64 | 18.2 |
| 11.7 | -0.09 | 0.07 | 0.19 | -0.04 | 0.02 | -0.05 | 1.87 | 1.67 | 1.33 | -0.03 | 0.01 | -0.03 | 0.917 | 0.885 | 105.00 | 17.6 |
| 12.0 | 0.15 | 0.23 | 0.47 | 0.01 | 0.01 | -0.04 | 1.58 | 1.63 | 1.21 | -0.01 | -0.01 | -0.08 | 0.944 | 0.779 | 94.79 | 13.9 |
| 12.5 | 0.32 | 0.21 | 0.64 | 0.00 | -0.01 | 0.00 | 1.48 | 1.55 | 1.19 | 0.00 | 0.00 | 0.00 | 0.961 | 0.731 | 92.66 | 12.3 |
| 13.0 | 0.49 | 0.37 | 0.77 | 0.00 | 0.06 | 0.01 | 1.46 | 1.36 | 1.34 | 0.04 | -0.01 | -0.05 | 1.007 | 0.688 | 90.65 | 10.7 |
| 13.5 | 0.41 | 0.46 | 0.74 | -0.04 | 0.01 | -0.02 | 1.42 | 1.38 | 1.35 | 0.07 | 0.00 | -0.03 | 1.005 | 0.689 | 94.23 | 10.7 |
| 14.0 | 0.42 | 0.41 | 0.72 | -0.04 | 0.05 | 0.00 | 1.37 | 1.31 | 1.41 | 0.02 | 0.00 | -0.08 | 0.995 | 0.687 | 97.42 | 10.7 |
| 14.5 | 0.44 | 0.48 | 0.68 | -0.01 | 0.03 | 0.02 | 1.25 | 1.28 | 1.33 | 0.01 | 0.05 | -0.02 | 0.981 | 0.655 | 96.30 | 10.0 |
| 15.0 | 0.49 | 0.48 | 0.70 | -0.06 | -0.01 | -0.01 | 1.22 | 1.21 | 1.28 | 0.00 | 0.03 | -0.03 | 0.979 | 0.633 | 96.19 | 9.4 |
| 15.5 | 0.53 | 0.53 | 0.65 | -0.04 | -0.02 | 0.00 | 1.15 | 1.15 | 1.21 | -0.02 | 0.03 | -0.03 | 0.967 | 0.605 | 95.02 | 8.7 |
| 16.0 | 0.56 | 0.54 | 0.73 | -0.03 | -0.02 | 0.07 | 1.17 | 1.12 | 1.19 | -0.02 | 0.01 | 0.00 | 0.979 | 0.593 | 96.20 | 8.4 |
| 16.5 | 0.59 | 0.59 | 0.68 | -0.02 | -0.02 | 0.05 | 1.15 | 1.16 | 1.28 | -0.01 | 0.00 | -0.01 | 0.991 | 0.603 | 100.77 | 8.4 |
| 17.0 | 0.56 | 0.53 | 0.64 | -0.01 | -0.01 | 0.03 | 1.12 | 1.20 | 1.32 | -0.08 | 0.02 | 0.02 | 0.981 | 0.619 | 106.67 | 8.9 |
| 17.5 | 0.49 | 0.51 | 0.56 | 0.05 | -0.01 | 0.04 | 1.15 | 1.12 | 1.28 | -0.05 | 0.03 | 0.01 | 0.952 | 0.622 | 110.27 | 9.3 |
| 18.0 | 0.52 | 0.45 | 0.52 | 0.05 | -0.02 | 0.03 | 1.09 | 1.10 | 1.21 | 0.01 | -0.02 | 0.03 | 0.932 | 0.609 | 111.15 | 9.2 |
| 18.5 | 0.50 | 0.46 | 0.46 | 0.03 | -0.02 | -0.02 | 1.08 | 1.04 | 1.23 | 0.00 | -0.01 | 0.04 | 0.918 | 0.609 | 114.13 | 9.3 |
| 19.0 | 0.46 | 0.42 | 0.41 | -0.02 | 0.00 | 0.00 | 1.06 | 1.02 | 1.16 | 0.01 | -0.01 | 0.01 | 0.893 | 0.607 | 116.86 | 9.6 |
| 19.5 | 0.41 | 0.45 | 0.42 | 0.01 | 0.00 | 0.00 | 1.01 | 0.95 | 1.08 | 0.01 | -0.03 | 0.01 | 0.874 | 0.579 | 114.48 | 9.1 |
| 20.0 | 0.40 | 0.45 | 0.36 | 0.02 | 0.00 | -0.02 | 0.95 | 0.95 | 1.00 | 0.00 | -0.01 | 0.03 | 0.851 | 0.568 | 115.13 | 9.2 |
| 20.5 | 0.44 | 0.42 | 0.40 | -0.01 | 0.02 | -0.01 | 0.91 | 0.91 | 0.95 | 0.00 | -0.01 | 0.00 | 0.847 | 0.546 | 113.40 | 8.7 |
| 21.0 | 0.45 | 0.46 | 0.41 | -0.01 | 0.00 | -0.02 | 0.85 | 0.88 | 0.94 | 0.01 | 0.02 | 0.00 | 0.846 | 0.525 | 111.74 | 8.1 |
| 21.5 | 0.54 | 0.52 | 0.52 | 0.00 | -0.03 | -0.01 | 0.92 | 0.93 | 0.95 | -0.02 | -0.02 | 0.02 | 0.895 | 0.521 | 113.44 | 7.3 |
| 22.0 | 0.28 | 0.26 | 0.23 | -0.01 | 0.00 | 0.00 | 1.02 | 1.04 | 1.09 | -0.01 | -0.02 | -0.04 | 0.819 | 0.641 | 143.03 | 11.9 |
| 22.5 | 0.30 | 0.26 | 0.17 | 0.01 | 0.04 | -0.02 | 0.86 | 0.85 | 0.82 | -0.01 | -0.01 | -0.01 | 0.749 | 0.564 | 128.59 | 11.4 |
| 23.0 | 0.24 | 0.25 | 0.21 | 0.01 | -0.01 | -0.01 | 0.83 | 0.82 | 0.79 | -0.02 | 0.02 | -0.02 | 0.734 | 0.555 | 129.46 | 11.5 |
| 23.5 | 0.18 | 0.17 | 0.20 | 0.02 | 0.00 | 0.01 | 0.78 | 0.79 | 0.75 | 0.01 | 0.00 | -0.02 | 0.700 | 0.552 | 131.41 | 12.4 |
| 24.0 | 0.19 | 0.16 | 0.16 | 0.02 | -0.01 | 0.01 | 0.69 | 0.66 | 0.63 | 0.00 | -0.01 | -0.01 | 0.654 | 0.506 | 123.16 | 12.6 |
| 24.5 | 0.19 | 0.17 | 0.16 | 0.01 | -0.01 | 0.00 | 0.63 | 0.60 | 0.58 | 0.00 | -0.02 | 0.01 | 0.631 | 0.476 | 118.25 | 12.6 |

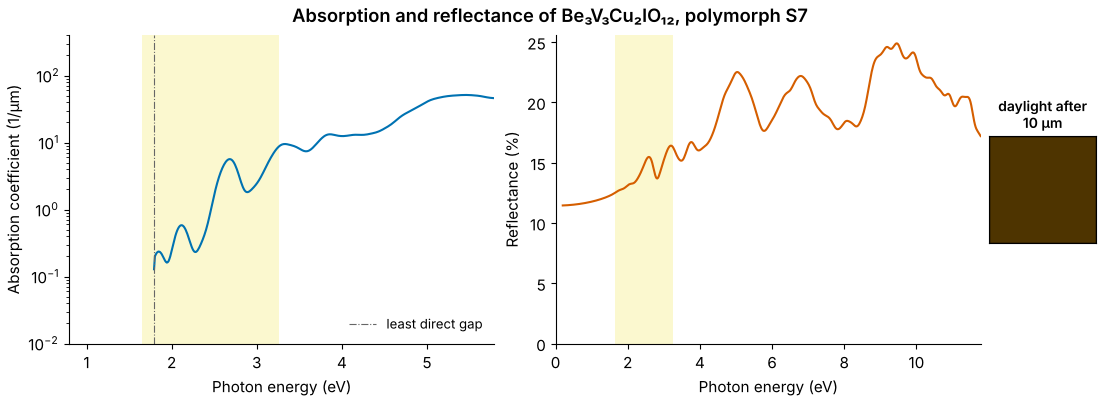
The absorption coefficient of the mean permittivity (left), and the reflectance face on as a mean over polarisations, smoothed by 0.05 eV (middle), moved up by 0.75 eV to HSE06's gap. Yellow marks the visible range. The square is the colour of daylight after 10 µm of the crystal, with no loss to reflection.

Daylight that has passed 10 µm of the crystal has the CIELAB coordinates L* 24, a* 6, b* 40, which is dark yellow. With no shift it has L* 0, a* 0, b* 0, which is black. Daylight and the eye are the CIE's standards, D65 and the observer of 1931.

These are the most prominent peaks of the mean ε₂ between bands below 12 eV, after smoothing by 0.1 eV. The shares are those of the transitions within 0.25 eV of each, by the shells on which they start and end.

| Energy (eV) | ε₂ | Largest shares |
| --- | --- | --- |
| 2.68 | 0.68 | O p → Cu d 25%, I p → Cu d 19% and Cu d → Cu d 16% |
| 5.20 | 4.23 | O p → V d 50%, O p → O p 13% and Cu d → V d 8% |
| 6.76 | 4.42 | O p → V d 43%, O p → O p 15% and Cu d → V d 12% |
| 8.84 | 4.22 | O p → V d 24%, Cu d → V d 13% and O p → O p 12% |

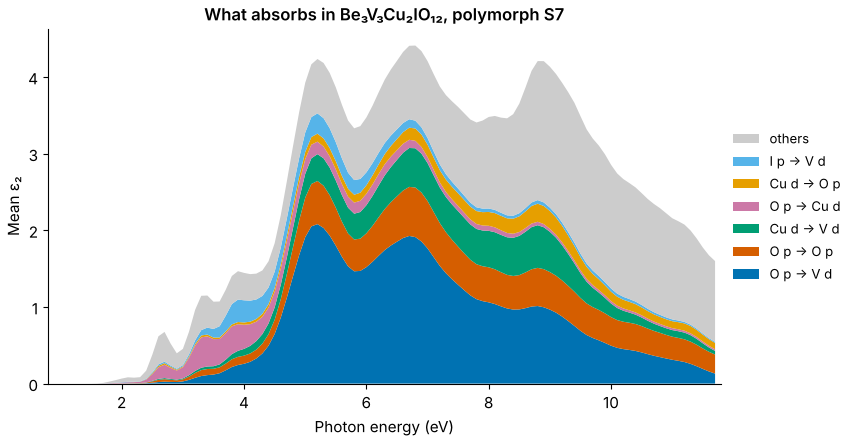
The mean ε₂, moved up by 0.75 eV to HSE06's gap, smoothed by 0.1 eV and split by the shells on which its transitions start and end. The shares are those at the coarser mesh's points, by the states' weights in the atoms' spheres.

#### Energy loss and films

A fast electron loses energy in proportion to −Im(1/ε), which peaks at a plasmon, where ε₁ passes through zero. A peak at which ε₁ stays far from zero comes from transitions between bands, and the main plasmon can lie above the range shown. Local fields, which are left out, move such peaks, and transitions above 30 eV count here only by their static part. The curve is highest near the end of its range, and isn't reliable there, since local fields can damp such a rise strongly and the calculated bands are running out.

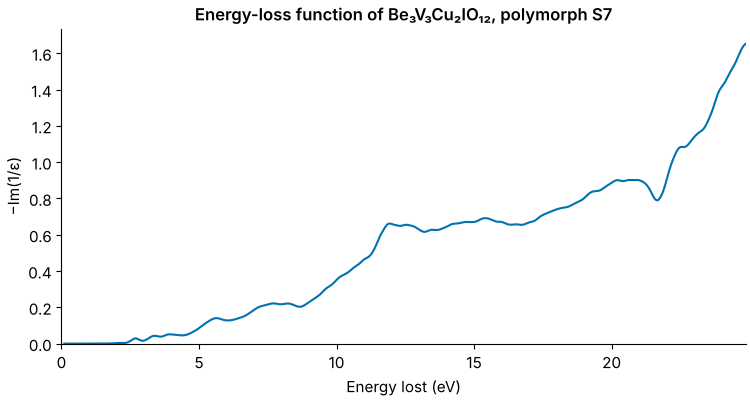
The loss function of the mean permittivity, as fast electrons would see it at small angles, moved up by 0.75 eV to HSE06's gap, smoothed by 0.1 eV.

A free-standing film of thickness d passes the share |(1 − r²) e^(iδ) / (1 − r² e^(2iδ))|² of the light, with r = (√ε − 1)/(√ε + 1) and δ = 2π √ε d/λ. The table gives it in %, for the mean permittivity.

| Wavelength (nm) | 50 nm | 200 nm | 1000 nm |
| --- | --- | --- | --- |
| 193 | 3.2 | 0.0 | 0.0 |
| 248 | 9.1 | 0.0 | 0.0 |
| 355 | 43.6 | 13.3 | 0.0 |
| 405 | 48.3 | 34.7 | 2.6 |
| 486 | 48.1 | 46.2 | 3.8 |
| 589 | 61.3 | 53.9 | 40.4 |
| 656 | 66.5 | 67.5 | 50.9 |
| 1064 | 83.4 | 79.1 | 89.9 |
| 1550 | 91.2 | 62.8 | 66.4 |
| 2500 | 96.4 | 70.1 | 66.4 |

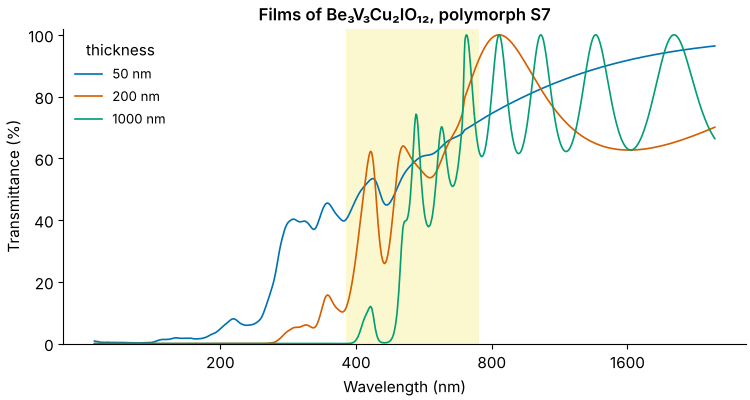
The transmittance of free-standing films of fine grains, with their interference fringes, moved up by 0.75 eV to HSE06's gap. Yellow marks the visible range.

#### Refractive index

Under the gap the principal indices are the roots of the tensor's eigenvalues, and the birefringence is the greatest less the least. The lattice's part, which lowers the index in the infrared, is left out.

| Wavelength (nm) | Least | Middle | Greatest | Mean | Birefringence |
| --- | --- | --- | --- | --- | --- |
| 1064 | 2.017 | 2.057 | 2.085 | 2.053 | 0.069 |
| 1550 | 2.002 | 2.040 | 2.066 | 2.036 | 0.064 |
| 2500 | 1.994 | 2.031 | 2.057 | 2.027 | 0.063 |
| 5000 | 1.991 | 2.027 | 2.052 | 2.023 | 0.062 |

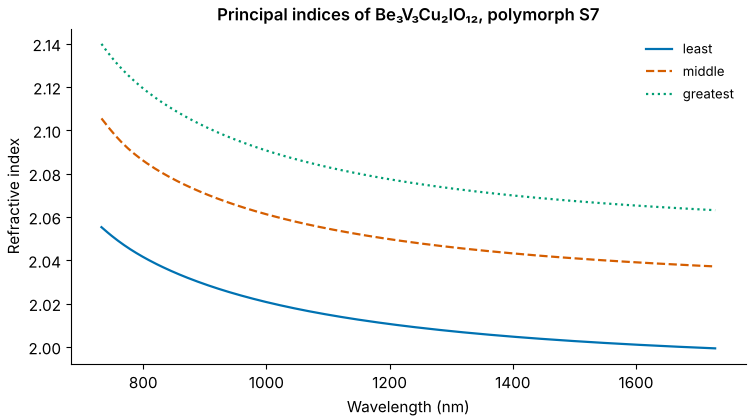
The three principal refractive indices where the crystal doesn't absorb by direct transitions, moved up by 0.75 eV to HSE06's gap. The lattice's part is left out.

Up to 1.34 eV the mean permittivity fits Sellmeier's form n² = 2.9318 + 1.1580 λ²/(λ² − 0.11093), with λ in µm, and misses by 7.6e-05 as a root mean square. From it come the group index, n − λ dn/dλ, and the dispersion of the group velocity, λ³/(2πc²) d²n/dλ². The lattice's part, which turns the dispersion negative in the infrared, is left out.

| Wavelength (nm) | Index | Group index | Dispersion (fs²/mm) |
| --- | --- | --- | --- |
| 1064 | 2.053 | 2.121 | 435 |
| 1550 | 2.036 | 2.065 | 252 |
| 2500 | 2.027 | 2.038 | 143 |

#### As a solar absorber

A film of thickness d with a mirror behind it absorbs the share 1 − exp(−2αd) of each energy in the standard spectrum AM1.5G (ASTM G173, 1000 W/m²), which gives its short-circuit current J. Its dark current is taken as the emission of a perfect absorber with its gap of 1.7932 eV, without spin–orbit coupling, at 300 K: J₀ = 2πq (kT)³ (x² + 2x + 2) exp(−x)/(h³c²) = 1.02e-24 mA/cm², with q the electron's charge and x the gap over kT. So a weak edge lowers the current, and isn't allowed to raise the open-circuit voltage, V = kT ln(J/J₀ + 1)/q. The efficiency is the greatest power on the diode's curve, J × V × the fill factor, over the sunlight's. All the sunlight above the gap would give 19.8 mA/cm² and 27.3%, which is Shockley and Queisser's limit. Defects, reflection and transport are left out.

| Thickness (nm) | J (mA/cm²) | Share of the light above the gap (%) | V (V) | Fill factor | Efficiency (%) |
| --- | --- | --- | --- | --- | --- |
| 50 | 2.65 | 13 | 1.453 | 0.912 | 3.5 |
| 100 | 4.40 | 22 | 1.466 | 0.912 | 5.9 |
| 200 | 6.60 | 33 | 1.477 | 0.913 | 8.9 |
| 500 | 9.89 | 50 | 1.487 | 0.913 | 13.4 |
| 1000 | 12.72 | 64 | 1.494 | 0.914 | 17.4 |
| 2000 | 15.77 | 80 | 1.499 | 0.914 | 21.6 |
| 5000 | 18.84 | 95 | 1.504 | 0.914 | 25.9 |

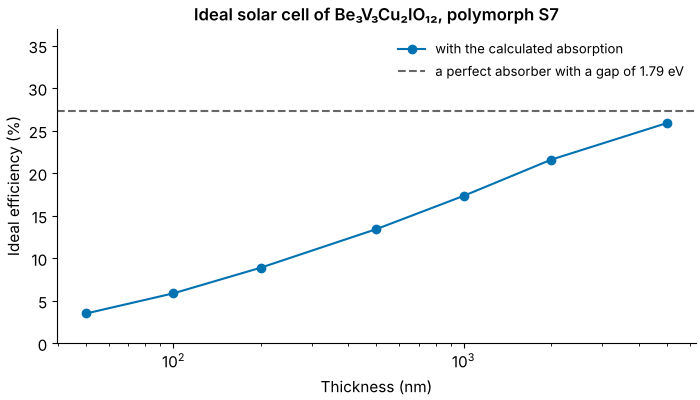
An ideal solar cell's efficiency against the film's thickness, with two passes of the light and a perfect absorber's dark current.

#### Error bars

Each value was found again from the coarser mesh's spectrum, and with the gap raised by its own error bar. Its error bar is the root of the sum of the two changes' squares. That covers the sampling of the Brillouin zone alone. The last column has each value with r²SCAN+rVV10+U's own gap, and so shows how much it hangs on the functional. Neither covers excitons, local fields or the lattice's motion.

|  | Finer mesh | Coarser mesh | Gap raised by its error bar | ± | With no shift |
| --- | --- | --- | --- | --- | --- |
| Mean electronic permittivity after the shift | 4.090 | 4.092 | 4.088 | 0.003 | 4.489 |
| Least principal permittivity | 3.958 | 3.958 | 3.957 | 0.001 | 4.324 |
| Greatest principal permittivity | 4.206 | 4.209 | 4.204 | 0.003 | 4.637 |
| Mean index at 1064 nm | 2.0530 | 2.0536 | 2.0526 | 0.0008 | – |
| Birefringence at 1064 nm without local fields | 0.0687 | 0.0692 | 0.0686 | 0.0005 | – |
| Energy at which absorption first reaches 1 per µm (eV) | 2.462 | 2.452 | 2.465 | 0.010 | 1.739 |
| Absorption 0.5 eV above the least direct gap (1/µm) | 0.24 | 0.28 | 0.24 | 0.04 | 0.15 |
| Absorption 1 eV above the least direct gap (1/µm) | 3.16 | 3.20 | 3.15 | 0.04 | 2.25 |
| Ideal solar efficiency of a 500 nm film (%) | 13.44 | 13.31 | 13.41 | 0.12 | 16.60 |
| Ideal solar efficiency of a 2 µm film (%) | 21.60 | 21.23 | 21.58 | 0.37 | 23.88 |
| Solar limit of a perfect absorber with the same gap (%) | 27.28 | 27.28 | 27.22 | 0.06 | 31.83 |
| Reflectance at 589 nm (%) | 13.26 | 13.29 | 13.26 | 0.03 | 14.33 |

The error bar of HSE06's gaps is the 0.0030 eV between its two meshes, and covers the mesh alone.

#### Limits

The shift rests on HSE06. Another hybrid can give another gap, which the error bars don't cover.

Local fields differ between the axes, so they can change the birefringence by far more than its error bar here. A self-consistent response to a field includes them, and this spectrum doesn't.

Gaussians at a few k-points give the absorption just above the edge as separate bumps, and what they spill under the least direct gap is cut from ε₂ but kept in ε₁. So the onset and any thin film's efficiency are rough.

Transitions within an open shell (d–d or f–f), which are weak but can set a crystal's colour, aren't described by independent electrons. Nor are the multiplets and the pull of a hole left in such a shell, so an edge that starts on one is rough.



Further known sources of error: the limited number of empty bands.

## Carrier masses of Be3V3Cu2IO12 (S7)

The bands are VASP's, in r²SCAN, with a Hubbard U where the polymorph has one.

The values are those of state S7, which stands for the polymorph.

### The bands

The cell, in Å, is the one relaxed in r²SCAN+rVV10, with 42 atoms. Tensors below are in its Cartesian frame, directions in square brackets are the nearest short multiples of its vectors, within 8°, and k-points are fractions of its reciprocal vectors.

```
    7.8969     0.0043    -0.0032
   -0.2556     7.9783    -0.0147
   -0.0643    -0.2155     9.1860
```

The density was found in r²SCAN+U without spin–orbit coupling, in VASP, with plane waves to 500 eV on a 4×4×3 mesh. rVV10, which serves the forces, is left out. U − J is 3.4 eV on Cu d, as fixed by matching HSE06's moment in this compound. The moments were started parallel, as in the lowest of the calculated orders that fit this cell, and the cell ended with 4.0 μB. That state is kept at every temperature. That parts the two spins' edges by 99 meV for holes and over 1.2 eV for electrons. Once heat disorders the moments both spins would count alike, which can double a band's effective density of states and add up to (k/e) ln 2 to the size of its Seebeck coefficient.

VASP printed these iterations, with the energy, its change and the residuals:

```
       N       E                     dE             d eps       ncg     rms          rms(c)
DAV:   1     0.899031946177E+04    0.89903E+04   -0.13819E+05 23496   0.204E+03
DAV:   2     0.188523575686E+04   -0.71051E+04   -0.67147E+04 27440   0.105E+03
DAV:   3    -0.671400900869E+02   -0.19524E+04   -0.17880E+04 38296   0.706E+02
DAV:   4    -0.576478006010E+03   -0.50934E+03   -0.47595E+03 40128   0.473E+02
DAV:   5    -0.651896012754E+03   -0.75418E+02   -0.74006E+02 38616   0.214E+02
DAV:   6    -0.661336697153E+03   -0.94407E+01   -0.93324E+01 40696   0.619E+01    0.680E+01
DAV:   7    -0.457666795864E+03    0.20367E+03   -0.12013E+02 38032   0.145E+02    0.382E+01
DAV:   8    -0.455870256998E+03    0.17965E+01   -0.14006E+02 40432   0.107E+02    0.426E+01
DAV:   9    -0.446719208478E+03    0.91510E+01   -0.27398E+01 39936   0.700E+01    0.290E+01
DAV:  10    -0.446523958126E+03    0.19525E+00   -0.28449E+00 39192   0.101E+01    0.275E+01
DAV:  11    -0.451957995046E+03   -0.54340E+01   -0.72611E+00 40048   0.414E+01    0.278E+01
DAV:  12    -0.446761664918E+03    0.51963E+01   -0.38433E+00 40552   0.455E+01    0.117E+01
DAV:  13    -0.446535906245E+03    0.22576E+00   -0.13586E+00 37200   0.998E+00    0.960E+00
DAV:  14    -0.446438980093E+03    0.96926E-01   -0.43811E-01 39496   0.887E+00    0.839E+00
DAV:  15    -0.446409742899E+03    0.29237E-01   -0.91571E-02 39520   0.356E+00    0.687E+00
DAV:  16    -0.446420319524E+03   -0.10577E-01   -0.29729E-02 39968   0.173E+00    0.647E+00
DAV:  17    -0.446281328468E+03    0.13899E+00   -0.10004E-01 39208   0.339E+00    0.471E+00
DAV:  18    -0.446210231275E+03    0.71097E-01   -0.10379E-01 39760   0.273E+00    0.286E+00
DAV:  19    -0.446177948485E+03    0.32283E-01   -0.47500E-02 40632   0.196E+00    0.171E+00
DAV:  20    -0.446171827930E+03    0.61206E-02   -0.10984E-02 39560   0.968E-01    0.118E+00
DAV:  21    -0.446166274686E+03    0.55532E-02   -0.15258E-02 39832   0.114E+00    0.498E-01
DAV:  22    -0.446165305655E+03    0.96903E-03   -0.60754E-03 38712   0.779E-01    0.841E-02
DAV:  23    -0.446165307410E+03   -0.17557E-05   -0.44387E-04 24216   0.275E-01    0.444E-02
DAV:  24    -0.446165290542E+03    0.16868E-04   -0.12253E-04 15312   0.235E-01    0.243E-02
DAV:  25    -0.446165352485E+03   -0.61943E-04   -0.81322E-05 14896   0.195E-01    0.348E-02
DAV:  26    -0.446165368220E+03   -0.15735E-04   -0.92577E-05 14032   0.113E-01    0.349E-02
DAV:  27    -0.446165365854E+03    0.23656E-05   -0.61998E-05 12688   0.121E-01
   1 F= -.44616537E+03 E0= -.44616537E+03  d E =-.140262E-27  mag=     4.0000
```

Transport needs the bands' slopes within a few kT of each edge, which a uniform mesh smooths over where a valley is narrow. So the levels were found on a 6×6×6 mesh. No band bends sharply enough near an edge to need a finer spacing there. The mesh has 112 distinct k-points. 15 valence and 4 conduction levels come within 1.2 eV of the edges, and BoltzTraP2 fitted each by a Fourier series that reaches 102 Å in real space. The density, the levels and the fit took 8029 s on 16 CPUs (AMD EPYC).

These are the levels in eV that VASP returned at those k-points, beginning with the nearest to either edge. V1 is the highest valence level and C1 the lowest conduction level.

| k | V3 | V2 | V1 | C1 | C2 | C3 |
| --- | --- | --- | --- | --- | --- | --- |
| (0, 0, 0.5) | 1.7182 | 1.8716 | 1.9701 | 2.9980 | 3.2939 | 3.5449 |
| (0, 0, 0.333) | 1.7175 | 1.8716 | 1.9687 | 2.9989 | 3.2872 | 3.5628 |
| (0, 0.167, 0.333) | 1.7089 | 1.8631 | 1.9601 | 3.0003 | 3.3006 | 3.5844 |
| (0, 0.167, 0.5) | 1.7090 | 1.8628 | 1.9614 | 3.0003 | 3.3166 | 3.5538 |
| (0, 0, 0.167) | 1.7162 | 1.8716 | 1.9659 | 3.0005 | 3.2758 | 3.5908 |
| (0, 0, 0) | 1.7156 | 1.8716 | 1.9644 | 3.0013 | 3.2710 | 3.5956 |
| (0, 0.167, 0.167) | 1.7084 | 1.8632 | 1.9580 | 3.0017 | 3.2933 | 3.5852 |
| (0, 0.167, −0.333) | 1.7086 | 1.8626 | 1.9606 | 3.0018 | 3.3237 | 3.5463 |
| (0, 0.167, 0) | 1.7080 | 1.8631 | 1.9571 | 3.0031 | 3.2997 | 3.5757 |
| (0, 0.167, −0.167) | 1.7081 | 1.8628 | 1.9584 | 3.0032 | 3.3139 | 3.5607 |
| (0.167, 0, 0.5) | 1.7035 | 1.8634 | 1.9638 | 3.0092 | 3.3072 | 3.5315 |
| (0, 0.333, 0.333) | 1.6918 | 1.8460 | 1.9439 | 3.0048 | 3.3554 | 3.5603 |
| (0, 0.333, 0.5) | 1.6910 | 1.8455 | 1.9445 | 3.0050 | 3.3713 | 3.5441 |
| (0.167, 0, 0.333) | 1.7038 | 1.8634 | 1.9629 | 3.0079 | 3.3061 | 3.5486 |
| (0.167, 0, −0.333) | 1.7042 | 1.8638 | 1.9627 | 3.0119 | 3.3001 | 3.5481 |
| (0, 0.333, 0.167) | 1.6928 | 1.8466 | 1.9432 | 3.0058 | 3.3563 | 3.5544 |
| (0, 0.333, −0.333) | 1.6912 | 1.8456 | 1.9443 | 3.0063 | 3.3901 | 3.5215 |
| (0, 0.333, 0) | 1.6930 | 1.8467 | 1.9430 | 3.0070 | 3.3720 | 3.5383 |
| (0.167, 0, 0.167) | 1.7047 | 1.8639 | 1.9609 | 3.0091 | 3.2995 | 3.5824 |
| (0.167, 0, −0.167) | 1.7052 | 1.8642 | 1.9607 | 3.0131 | 3.2940 | 3.5801 |
| (0, 0.333, −0.167) | 1.6922 | 1.8462 | 1.9435 | 3.0074 | 3.3895 | 3.5218 |
| (0, 0.5, 0.5) | 1.6822 | 1.8370 | 1.9362 | 3.0075 | 3.4096 | 3.5229 |
| (0, 0.5, 0.333) | 1.6830 | 1.8375 | 1.9362 | 3.0080 | 3.4139 | 3.5173 |
| (0.167, 0, 0) | 1.7055 | 1.8643 | 1.9598 | 3.0116 | 3.2942 | 3.5974 |
| (0, 0.5, 0.167) | 1.6847 | 1.8384 | 1.9362 | 3.0089 | 3.4261 | 3.5042 |
| (0.167, 0.167, 0.5) | 1.6938 | 1.8598 | 1.9591 | 3.0119 | 3.3276 | 3.5348 |
| (0.167, 0.167, −0.333) | 1.6936 | 1.8596 | 1.9590 | 3.0136 | 3.3322 | 3.5319 |
| (0, 0.5, 0) | 1.6856 | 1.8388 | 1.9362 | 3.0092 | 3.4353 | 3.4951 |
| (0.167, −0.167, 0.5) | 1.6980 | 1.8549 | 1.9542 | 3.0098 | 3.3300 | 3.5444 |
| (0.167, 0.167, 0.333) | 1.6948 | 1.8595 | 1.9579 | 3.0103 | 3.3174 | 3.5661 |
| (0.167, 0.167, 0.167) | 1.6955 | 1.8591 | 1.9567 | 3.0102 | 3.3135 | 3.5881 |
| (0.167, −0.167, 0.333) | 1.6981 | 1.8548 | 1.9540 | 3.0102 | 3.3409 | 3.5386 |
| (0.167, 0.167, −0.167) | 1.6943 | 1.8592 | 1.9577 | 3.0134 | 3.3265 | 3.5544 |
| (0.167, 0.167, 0) | 1.6953 | 1.8590 | 1.9566 | 3.0117 | 3.3180 | 3.5783 |
| (0.167, −0.167, −0.333) | 1.6990 | 1.8561 | 1.9528 | 3.0123 | 3.3154 | 3.5718 |
| (0.167, −0.167, 0.167) | 1.6990 | 1.8561 | 1.9525 | 3.0130 | 3.3355 | 3.5574 |
| (0.167, −0.333, 0.5) | 1.6831 | 1.8427 | 1.9403 | 3.0137 | 3.3828 | 3.5394 |
| (0.167, 0.333, 0.333) | 1.6801 | 1.8469 | 1.9445 | 3.0150 | 3.3662 | 3.5643 |
| (0.167, −0.333, −0.333) | 1.6835 | 1.8443 | 1.9394 | 3.0150 | 3.3688 | 3.5578 |
| (0.167, −0.167, −0.167) | 1.7000 | 1.8575 | 1.9512 | 3.0151 | 3.3123 | 3.5887 |
| (0.167, 0.333, 0.5) | 1.6788 | 1.8473 | 1.9450 | 3.0152 | 3.3783 | 3.5401 |
| (0.167, 0.333, 0.167) | 1.6802 | 1.8470 | 1.9447 | 3.0153 | 3.3682 | 3.5627 |
| (0.167, −0.333, 0.333) | 1.6835 | 1.8429 | 1.9409 | 3.0154 | 3.4029 | 3.5185 |
| (0.167, −0.167, 0) | 1.7000 | 1.8575 | 1.9510 | 3.0154 | 3.3217 | 3.5794 |
| (0.167, 0.333, 0) | 1.6790 | 1.8475 | 1.9453 | 3.0158 | 3.3813 | 3.5443 |
| (0.167, 0.333, −0.333) | 1.6776 | 1.8478 | 1.9456 | 3.0158 | 3.3937 | 3.5201 |
| (0.167, 0.333, −0.167) | 1.6777 | 1.8479 | 1.9457 | 3.0160 | 3.3944 | 3.5247 |
| (0.167, 0.5, 0.5) | 1.6736 | 1.8388 | 1.9357 | 3.0165 | 3.4159 | 3.5263 |
| (0.167, 0.5, −0.333) | 1.6728 | 1.8401 | 1.9360 | 3.0168 | 3.4207 | 3.5201 |
| (0.167, −0.333, −0.167) | 1.6842 | 1.8461 | 1.9393 | 3.0178 | 3.3718 | 3.5557 |
| (0.333, 0, 0.5) | 1.6755 | 1.8469 | 1.9502 | 3.0325 | 3.3326 | 3.5209 |
| (0.167, 0.5, 0.333) | 1.6745 | 1.8388 | 1.9363 | 3.0179 | 3.4198 | 3.5238 |
| (0.333, 0, −0.333) | 1.6785 | 1.8476 | 1.9500 | 3.0347 | 3.3321 | 3.5381 |
| (0.333, 0.167, −0.333) | 1.6699 | 1.8483 | 1.9500 | 3.0342 | 3.3576 | 3.5243 |
| (0.333, 0.167, −0.167) | 1.6733 | 1.8485 | 1.9500 | 3.0335 | 3.3626 | 3.5513 |
| (0.333, 0, 0.333) | 1.6779 | 1.8474 | 1.9499 | 3.0304 | 3.3384 | 3.5367 |
| (0.167, −0.333, 0.167) | 1.6841 | 1.8446 | 1.9407 | 3.0183 | 3.4054 | 3.5189 |
| (0.167, 0.5, −0.167) | 1.6728 | 1.8416 | 1.9368 | 3.0185 | 3.4332 | 3.5080 |
| (0.333, 0, −0.167) | 1.6841 | 1.8488 | 1.9494 | 3.0346 | 3.3382 | 3.5763 |
| (0.333, 0, 0.167) | 1.6834 | 1.8486 | 1.9493 | 3.0305 | 3.3439 | 3.5756 |
| (0.333, 0, 0) | 1.6865 | 1.8493 | 1.9491 | 3.0325 | 3.3442 | 3.6028 |
| (0.333, 0.167, 0) | 1.6762 | 1.8486 | 1.9487 | 3.0323 | 3.3617 | 3.5857 |
| (0.333, 0.167, 0.5) | 1.6695 | 1.8482 | 1.9487 | 3.0336 | 3.3512 | 3.5260 |
| (0.167, −0.333, 0) | 1.6844 | 1.8463 | 1.9399 | 3.0195 | 3.3884 | 3.5381 |
| (0.167, 0.5, 0.167) | 1.6745 | 1.8402 | 1.9371 | 3.0196 | 3.4319 | 3.5111 |
| (0.167, 0.5, 0) | 1.6736 | 1.8416 | 1.9374 | 3.0198 | 3.4417 | 3.5005 |
| (0.333, 0.167, 0.167) | 1.6757 | 1.8485 | 1.9473 | 3.0318 | 3.3553 | 3.5936 |
| (0.333, 0.167, 0.333) | 1.6724 | 1.8483 | 1.9473 | 3.0325 | 3.3498 | 3.5579 |
| (0.333, −0.167, 0.333) | 1.6734 | 1.8442 | 1.9454 | 3.0309 | 3.3663 | 3.5258 |
| (0.333, −0.167, 0.167) | 1.6771 | 1.8463 | 1.9452 | 3.0330 | 3.3713 | 3.5498 |
| (0.333, 0.333, −0.167) | 1.6573 | 1.8472 | 1.9446 | 3.0355 | 3.4163 | 3.5258 |
| (0.333, −0.167, 0.5) | 1.6728 | 1.8436 | 1.9442 | 3.0319 | 3.3530 | 3.5311 |
| (0.333, 0.333, 0) | 1.6586 | 1.8471 | 1.9440 | 3.0363 | 3.4094 | 3.5503 |
| (0.333, −0.167, 0) | 1.6803 | 1.8478 | 1.9438 | 3.0362 | 3.3644 | 3.5842 |
| (0.5, 0.167, −0.167) | 1.6651 | 1.8421 | 1.9434 | 3.0434 | 3.3864 | 3.5484 |
| (0.333, 0.333, −0.333) | 1.6585 | 1.8463 | 1.9430 | 3.0346 | 3.4098 | 3.5187 |
| (0.5, 0, 0.333) | 1.6659 | 1.8392 | 1.9430 | 3.0442 | 3.3518 | 3.5338 |
| (0.5, 0, 0.5) | 1.6620 | 1.8384 | 1.9430 | 3.0446 | 3.3449 | 3.5180 |
| (0.5, 0, 0) | 1.6776 | 1.8415 | 1.9429 | 3.0429 | 3.3715 | 3.6049 |
| (0.5, 0, 0.167) | 1.6737 | 1.8407 | 1.9429 | 3.0433 | 3.3651 | 3.5738 |
| (0.5, 0.167, −0.333) | 1.6602 | 1.8405 | 1.9429 | 3.0432 | 3.3748 | 3.5222 |
| (0.333, −0.167, −0.333) | 1.6760 | 1.8452 | 1.9428 | 3.0352 | 3.3466 | 3.5613 |
| (0.333, −0.167, −0.167) | 1.6798 | 1.8472 | 1.9426 | 3.0373 | 3.3527 | 3.5931 |
| (0.333, 0.333, 0.167) | 1.6612 | 1.8462 | 1.9419 | 3.0362 | 3.3973 | 3.5722 |
| (0.5, 0.167, 0) | 1.6692 | 1.8430 | 1.9419 | 3.0445 | 3.3867 | 3.5874 |
| (0.5, 0.333, −0.167) | 1.6502 | 1.8455 | 1.9419 | 3.0464 | 3.4332 | 3.5226 |
| (0.5, 0.5, 0) | 1.6421 | 1.8482 | 1.9412 | 3.0509 | 3.4647 | 3.5141 |
| (0.5, 0.333, 0) | 1.6514 | 1.8463 | 1.9411 | 3.0485 | 3.4271 | 3.5493 |
| (0.5, 0.167, 0.5) | 1.6594 | 1.8398 | 1.9410 | 3.0441 | 3.3635 | 3.5256 |
| (0.333, 0.333, 0.5) | 1.6612 | 1.8454 | 1.9408 | 3.0345 | 3.3965 | 3.5364 |
| (0.333, 0.333, 0.333) | 1.6625 | 1.8453 | 1.9402 | 3.0353 | 3.3909 | 3.5656 |
| (0.333, −0.333, 0.167) | 1.6626 | 1.8447 | 1.9402 | 3.0379 | 3.4270 | 3.5188 |
| (0.5, 0.167, 0.167) | 1.6684 | 1.8422 | 1.9400 | 3.0454 | 3.3762 | 3.5945 |
| (0.333, 0.5, 0) | 1.6519 | 1.8463 | 1.9398 | 3.0407 | 3.4564 | 3.5099 |
| (0.5, 0.333, −0.333) | 1.6519 | 1.8432 | 1.9397 | 3.0441 | 3.4221 | 3.5172 |
| (0.5, 0.167, 0.333) | 1.6635 | 1.8407 | 1.9395 | 3.0452 | 3.3645 | 3.5564 |
| (0.5, 0.5, 0.167) | 1.6446 | 1.8468 | 1.9394 | 3.0492 | 3.4538 | 3.5235 |
| (0.333, −0.333, 0) | 1.6633 | 1.8462 | 1.9392 | 3.0404 | 3.4151 | 3.5433 |
| (0.333, 0.5, 0.167) | 1.6543 | 1.8447 | 1.9388 | 3.0397 | 3.4462 | 3.5208 |
| (0.333, −0.333, 0.333) | 1.6633 | 1.8420 | 1.9388 | 3.0344 | 3.4184 | 3.5162 |
| (0.333, 0.5, −0.167) | 1.6530 | 1.8455 | 1.9383 | 3.0387 | 3.4466 | 3.5176 |
| (0.5, 0.333, 0.167) | 1.6542 | 1.8449 | 1.9379 | 3.0483 | 3.4129 | 3.5725 |
| (0.333, −0.333, −0.167) | 1.6647 | 1.8452 | 1.9368 | 3.0394 | 3.3989 | 3.5645 |
| (0.333, −0.333, 0.5) | 1.6646 | 1.8410 | 1.9365 | 3.0333 | 3.4000 | 3.5356 |
| (0.5, 0.333, 0.5) | 1.6547 | 1.8417 | 1.9365 | 3.0438 | 3.4070 | 3.5350 |
| (0.333, 0.5, 0.333) | 1.6578 | 1.8423 | 1.9362 | 3.0368 | 3.4330 | 3.5316 |
| (0.5, 0.5, 0.333) | 1.6499 | 1.8438 | 1.9358 | 3.0458 | 3.4401 | 3.5322 |
| (0.333, 0.5, −0.333) | 1.6564 | 1.8431 | 1.9357 | 3.0358 | 3.4335 | 3.5273 |
| (0.5, 0.333, 0.333) | 1.6558 | 1.8425 | 1.9356 | 3.0460 | 3.4034 | 3.5633 |
| (0.333, −0.333, −0.333) | 1.6652 | 1.8426 | 1.9355 | 3.0358 | 3.3918 | 3.5600 |
| (0.333, 0.5, 0.5) | 1.6588 | 1.8414 | 1.9347 | 3.0348 | 3.4285 | 3.5316 |
| (0.5, 0.5, 0.5) | 1.6525 | 1.8422 | 1.9340 | 3.0441 | 3.4352 | 3.5334 |

BoltzTraP2 returned 1.9701 eV for the valence band's top and 2.9980 eV for the conduction band's bottom. Their difference is a gap of 1.028 eV, against 0.638 eV in the run that relaxed the cell, which had rVV10 and other settings, and no Hubbard term. The gap is left as it is, with no hybrid's correction.

A series can swing between its points, so 28 further k-points beside the edges were calculated and kept out of the fit:

| k | V1 calculated | V1 fitted | C1 calculated | C1 fitted |
| --- | --- | --- | --- | --- |
| (0.005, −0.012, −0.007) | 1.9644 | 1.9643 | 3.0014 | 3.0013 |
| (−0.026, −0.009, 0.019) | 1.9643 | 1.9643 | 3.0016 | 3.0016 |
| (−0.016, 0.032, −0.047) | 1.9642 | 1.9641 | 3.0015 | 3.0014 |
| (−0.068, 0.059, 0.038) | 1.9621 | 1.9621 | 3.0039 | 3.0039 |
| (0.005, −0.012, 0.159) | 1.9657 | 1.9658 | 3.0006 | 3.0006 |
| (−0.026, −0.009, 0.185) | 1.9661 | 1.9661 | 3.0011 | 3.0011 |
| (−0.016, 0.032, 0.12) | 1.9647 | 1.9647 | 3.0012 | 3.0011 |
| (−0.068, 0.059, 0.205) | 1.9638 | 1.9638 | 3.0032 | 3.0032 |
| (0.005, −0.012, 0.326) | 1.9686 | 1.9686 | 2.9990 | 2.9990 |
| (−0.026, −0.009, 0.352) | 1.9688 | 1.9688 | 2.9994 | 2.9994 |
| (−0.016, 0.032, 0.286) | 1.9674 | 1.9674 | 2.9996 | 2.9996 |
| (−0.068, 0.059, 0.371) | 1.9664 | 1.9664 | 3.0012 | 3.0012 |
| (0.005, −0.012, 0.493) | 1.9700 | 1.9700 | 2.9980 | 2.9980 |
| (−0.026, −0.009, −0.481) | 1.9699 | 1.9699 | 2.9983 | 2.9983 |
| (−0.016, 0.032, 0.453) | 1.9695 | 1.9695 | 2.9982 | 2.9983 |
| (−0.068, 0.059, −0.462) | 1.9673 | 1.9673 | 2.9999 | 3.0000 |
| (0.005, 0.155, 0.326) | 1.9612 | 1.9611 | 3.0000 | 3.0001 |
| (−0.026, 0.158, 0.352) | 1.9605 | 1.9605 | 3.0004 | 3.0005 |
| (−0.016, 0.199, 0.286) | 1.9562 | 1.9562 | 3.0015 | 3.0016 |
| (−0.068, 0.226, 0.371) | 1.9526 | 1.9526 | 3.0036 | 3.0036 |
| (0.005, 0.155, 0.493) | 1.9626 | 1.9625 | 3.0000 | 3.0000 |
| (−0.026, 0.158, −0.481) | 1.9617 | 1.9616 | 3.0002 | 3.0002 |
| (−0.016, 0.199, 0.453) | 1.9578 | 1.9577 | 3.0009 | 3.0009 |
| (−0.068, 0.226, −0.462) | 1.9535 | 1.9535 | 3.0033 | 3.0033 |
| (0.171, −0.012, 0.493) | 1.9632 | 1.9632 | 3.0096 | 3.0096 |
| (0.14, −0.009, −0.481) | 1.9653 | 1.9653 | 3.0064 | 3.0063 |
| (0.15, 0.032, 0.453) | 1.9650 | 1.9650 | 3.0070 | 3.0070 |
| (0.099, 0.059, −0.462) | 1.9673 | 1.9673 | 3.0032 | 3.0032 |

Over all the bands, weighted by how near each level is to its edge, the root mean square miss is 0.1 meV. The series doesn't overshoot the calculated edges.

### Valleys and band edges

A valley is a minimum of a band's distance from the gap. Minima with a barrier of under 15 meV between them count as one valley, which is placed at a point of symmetry if it holds one, and its depth is that of its lowest point. These lie within 0.3 eV of their edge. Copies are those that symmetry makes, less any that are joined in that way, and more copies or bands hold more carriers at the same energy. Each band here holds one electron to a cell, since the two spins are counted apart.

| Carriers | k | Depth (eV) | Copies | Bands |
| --- | --- | --- | --- | --- |
| holes | (0, 0, 0.5) | 0.000 | 1 | 1 |
| holes | (0, 0, 0) | 0.098 | 1 | 1 |
| holes | (0, 0, 0.5) | 0.252 | 1 | 1 |
| electrons | (0, 0, 0.5) | 0.000 | 1 | 1 |
| electrons | (0, 0, 0) | 0.273 | 1 | 1 |

The highest valence band is 0.04 eV wide among the calculated points, and the lowest conduction band 0.05 eV.

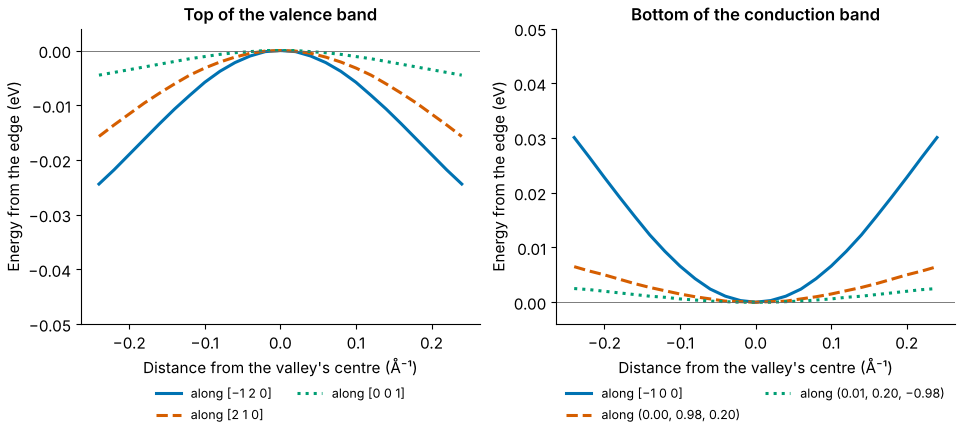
The interpolated bands of Be3V3Cu2IO12 (S7) near each edge, in r²SCAN+U, along the three principal axes of that side's conductivity. Thick lines are the band at the edge, and thin ones any of the next three that come into view. The two panels have their own scales.

The band at the holes' edge, in eV from that edge, through k = (0, 0, 0.5):

| Distance (Å⁻¹) | Along [−1 2 0] | Along [2 1 0] | Along [0 0 1] |
| --- | --- | --- | --- |
| −0.24 | −0.0244 | −0.0157 | −0.0045 |
| −0.22 | −0.0218 | −0.0136 | −0.0040 |
| −0.20 | −0.0190 | −0.0116 | −0.0035 |
| −0.18 | −0.0162 | −0.0096 | −0.0030 |
| −0.16 | −0.0134 | −0.0078 | −0.0025 |
| −0.14 | −0.0107 | −0.0061 | −0.0020 |
| −0.12 | −0.0082 | −0.0045 | −0.0015 |
| −0.10 | −0.0058 | −0.0032 | −0.0011 |
| −0.08 | −0.0038 | −0.0021 | −0.0007 |
| −0.06 | −0.0022 | −0.0012 | −0.0004 |
| −0.04 | −0.0010 | −0.0005 | −0.0002 |
| −0.02 | −0.0002 | −0.0001 | 0.0000 |
| 0.00 | 0.0000 | 0.0000 | 0.0000 |
| 0.02 | −0.0002 | −0.0001 | 0.0000 |
| 0.04 | −0.0010 | −0.0005 | −0.0002 |
| 0.06 | −0.0022 | −0.0012 | −0.0004 |
| 0.08 | −0.0038 | −0.0021 | −0.0007 |
| 0.10 | −0.0058 | −0.0032 | −0.0011 |
| 0.12 | −0.0082 | −0.0045 | −0.0015 |
| 0.14 | −0.0107 | −0.0061 | −0.0020 |
| 0.16 | −0.0134 | −0.0078 | −0.0025 |
| 0.18 | −0.0162 | −0.0096 | −0.0030 |
| 0.20 | −0.0190 | −0.0116 | −0.0035 |
| 0.22 | −0.0218 | −0.0136 | −0.0040 |
| 0.24 | −0.0244 | −0.0157 | −0.0045 |

Its rise is its mean move away from the gap at ±0.04 Å⁻¹, and a parabola has m/mₑ = 3.81 eV Å² × k² over that rise. These masses are the fitted series' at this one point, and the next section's average over all the warm carriers.

| Along | Rise (meV) | Mass (mₑ) |
| --- | --- | --- |
| [−1 2 0] | 1.00 | 6.1 |
| [2 1 0] | 0.50 | 12 |
| [0 0 1] | 0.20 | flat |

The band at the electrons' edge, in eV from that edge, through k = (0, 0, 0.5):

| Distance (Å⁻¹) | Along [−1 0 0] | Along (0.00, 0.98, 0.20) | Along (0.01, 0.20, −0.98) |
| --- | --- | --- | --- |
| −0.24 | 0.0301 | 0.0065 | 0.0025 |
| −0.22 | 0.0265 | 0.0057 | 0.0023 |
| −0.20 | 0.0228 | 0.0050 | 0.0020 |
| −0.18 | 0.0192 | 0.0042 | 0.0017 |
| −0.16 | 0.0157 | 0.0034 | 0.0014 |
| −0.14 | 0.0123 | 0.0027 | 0.0011 |
| −0.12 | 0.0093 | 0.0021 | 0.0009 |
| −0.10 | 0.0066 | 0.0015 | 0.0006 |
| −0.08 | 0.0043 | 0.0010 | 0.0004 |
| −0.06 | 0.0024 | 0.0006 | 0.0002 |
| −0.04 | 0.0011 | 0.0002 | 0.0001 |
| −0.02 | 0.0003 | 0.0001 | 0.0000 |
| 0.00 | 0.0000 | 0.0000 | 0.0000 |
| 0.02 | 0.0003 | 0.0001 | 0.0000 |
| 0.04 | 0.0011 | 0.0002 | 0.0001 |
| 0.06 | 0.0024 | 0.0006 | 0.0002 |
| 0.08 | 0.0043 | 0.0010 | 0.0004 |
| 0.10 | 0.0066 | 0.0015 | 0.0006 |
| 0.12 | 0.0093 | 0.0021 | 0.0009 |
| 0.14 | 0.0123 | 0.0027 | 0.0011 |
| 0.16 | 0.0157 | 0.0034 | 0.0014 |
| 0.18 | 0.0192 | 0.0042 | 0.0017 |
| 0.20 | 0.0228 | 0.0050 | 0.0020 |
| 0.22 | 0.0265 | 0.0057 | 0.0023 |
| 0.24 | 0.0301 | 0.0065 | 0.0025 |

Its rises and masses are found in the same way.

| Along | Rise (meV) | Mass (mₑ) |
| --- | --- | --- |
| [−1 0 0] | 1.10 | 5.5 |
| (0.00, 0.98, 0.20) | 0.20 | flat |
| (0.01, 0.20, −0.98) | 0.10 | flat |

### Effective masses

The mass that counts for conduction averages over every valley and band that the carriers occupy. With one time τ between collisions, σ = ne²τ/m, so the calculated σ/τ and n give the tensor 1/m without any knowledge of τ.

For holes at 300 K, BoltzTraP2 returned these densities and conductivities, with σ/τ in 10¹⁶ S/(m s):

| Fermi level into the band (eV) | Holes per cm³ | xx | xy | xz | yy | yz | zz |
| --- | --- | --- | --- | --- | --- | --- | --- |
| −0.280 | 1.47×10¹⁶ | 0.0005 | −0.0002 | 0.0000 | 0.0009 | 0.0000 | 0.0000 |
| −0.260 | 3.18×10¹⁶ | 0.0011 | −0.0004 | 0.0000 | 0.0018 | 0.0000 | 0.0001 |
| −0.240 | 6.89×10¹⁶ | 0.0023 | −0.0009 | 0.0000 | 0.0040 | −0.0001 | 0.0001 |
| −0.220 | 1.49×10¹⁷ | 0.0050 | −0.0019 | 0.0000 | 0.0087 | −0.0002 | 0.0003 |
| −0.200 | 3.24×10¹⁷ | 0.0108 | −0.0041 | 0.0000 | 0.0188 | −0.0004 | 0.0007 |
| −0.180 | 7.01×10¹⁷ | 0.0233 | −0.0089 | 0.0001 | 0.0407 | −0.0008 | 0.0015 |
| −0.160 | 1.52×10¹⁸ | 0.0504 | −0.0192 | 0.0002 | 0.0880 | −0.0017 | 0.0032 |
| −0.140 | 3.29×10¹⁸ | 0.1091 | −0.0416 | 0.0004 | 0.1903 | −0.0037 | 0.0069 |
| −0.120 | 7.11×10¹⁸ | 0.2351 | −0.0896 | 0.0008 | 0.4105 | −0.0080 | 0.0150 |
| −0.100 | 1.53×10¹⁹ | 0.5037 | −0.1920 | 0.0018 | 0.8800 | −0.0172 | 0.0321 |
| −0.080 | 3.29×10¹⁹ | 1.0651 | −0.4062 | 0.0039 | 1.8629 | −0.0365 | 0.0679 |
| −0.060 | 6.96×10¹⁹ | 2.1902 | −0.8361 | 0.0081 | 3.8407 | −0.0758 | 0.1401 |

Between those rows, the 1.0×10¹⁷ holes per cm³ of a net doping of 10¹⁷ have this σ/τ, in the same unit:

```
    0.003323    -0.001266     0.000012
   -0.001266     0.005799    -0.000113
    0.000012    -0.000113     0.000211
```

Dividing by ne²/mₑ = 0.2818, also in that unit, gives 1/m in 1/mₑ:

```
    0.01179    -0.00449     0.00004
   -0.00449     0.02058    -0.00040
    0.00004    -0.00040     0.00075
```

Its principal masses are over 30 along [−1 2 0], over 30 along [2 1 0] and over 30 along [0 0 1]. The conductivity mass of grains side by side is their harmonic mean, 90.6 mₑ, which says only that the band is flat and its carriers are localised. The Fermi level lies 0.230 eV from the edge, inside the gap, where one parabolic band of free electrons would hold 3.39×10¹⁵ per cm³. The density-of-states mass is therefore (1.00×10¹⁷/3.39×10¹⁵)^(2/3) = 9.56 mₑ.

With four different tenths of the k-points left out of the fit, though never the two at the edges, the conductivity mass is 90.62, 90.84, 90.61 and 90.60. Its largest change, 0.28 mₑ, is taken as the error from the sampling.

For electrons at 300 K, BoltzTraP2 returned these densities and conductivities, with σ/τ in 10¹⁶ S/(m s):

| Fermi level into the band (eV) | Electrons per cm³ | xx | xy | xz | yy | yz | zz |
| --- | --- | --- | --- | --- | --- | --- | --- |
| −0.288 | 1.06×10¹⁶ | 0.0019 | 0.0000 | 0.0000 | 0.0001 | 0.0000 | 0.0000 |
| −0.268 | 2.29×10¹⁶ | 0.0041 | 0.0000 | 0.0000 | 0.0002 | 0.0000 | 0.0001 |
| −0.248 | 4.97×10¹⁶ | 0.0089 | 0.0000 | 0.0001 | 0.0004 | 0.0000 | 0.0001 |
| −0.228 | 1.08×10¹⁷ | 0.0193 | 0.0000 | 0.0001 | 0.0008 | 0.0001 | 0.0003 |
| −0.208 | 2.33×10¹⁷ | 0.0419 | 0.0000 | 0.0003 | 0.0017 | 0.0002 | 0.0006 |
| −0.188 | 5.06×10¹⁷ | 0.0907 | 0.0000 | 0.0005 | 0.0037 | 0.0005 | 0.0014 |
| −0.168 | 1.10×10¹⁸ | 0.1966 | 0.0000 | 0.0012 | 0.0080 | 0.0011 | 0.0030 |
| −0.148 | 2.37×10¹⁸ | 0.4254 | −0.0001 | 0.0026 | 0.0174 | 0.0023 | 0.0064 |
| −0.128 | 5.13×10¹⁸ | 0.9189 | −0.0002 | 0.0056 | 0.0375 | 0.0049 | 0.0139 |
| −0.108 | 1.11×10¹⁹ | 1.9768 | −0.0004 | 0.0119 | 0.0805 | 0.0106 | 0.0299 |
| −0.088 | 2.38×10¹⁹ | 4.2159 | −0.0008 | 0.0253 | 0.1708 | 0.0227 | 0.0638 |
| −0.068 | 5.05×10¹⁹ | 8.8282 | −0.0013 | 0.0524 | 0.3542 | 0.0476 | 0.1334 |

Between those rows, the 1.0×10¹⁷ electrons per cm³ of a net doping of 10¹⁷ have this σ/τ, in the same unit:

```
    0.017950    -0.000004     0.000109
   -0.000004     0.000734     0.000097
    0.000109     0.000097     0.000272
```

Dividing by ne²/mₑ = 0.2818, also in that unit, gives 1/m in 1/mₑ:

```
    0.06370    -0.00002     0.00039
   -0.00002     0.00260     0.00034
    0.00039     0.00034     0.00097
```

Its principal masses are 16 along [1 0 0], over 30 along (0.00, 0.98, 0.20) and over 30 along (−0.01, −0.20, 0.98). The conductivity mass of grains side by side is their harmonic mean, 44.6 mₑ, which says only that the band is flat and its carriers are localised. The Fermi level lies 0.230 eV from the edge, inside the gap, where one parabolic band of free electrons would hold 3.46×10¹⁵ per cm³. The density-of-states mass is therefore (1.00×10¹⁷/3.46×10¹⁵)^(2/3) = 9.42 mₑ.

With four different tenths of the k-points left out of the fit, though never the two at the edges, the conductivity mass is 44.60, 44.63, 44.58 and 44.63. Its largest change, 0.036 mₑ, is taken as the error from the sampling. BoltzTraP2's four fits and sums, for both carriers, took 12 s on 4 CPUs (Intel Xeon).

Hotter carriers reach further from the edge, where a band is no longer a parabola and other valleys begin:

| Carriers | T (K) | Lightest | Middle | Heaviest | Conductivity mass | Density-of-states mass |
| --- | --- | --- | --- | --- | --- | --- |
| holes | 300 | over 30 | over 30 | over 30 | over 30 | 9.56 |
| holes | 600 | over 30 | over 30 | over 30 | over 30 | 6.87 |
| holes | 900 | over 30 | over 30 | over 30 | over 30 | 5.54 |
| electrons | 300 | 15.7 | over 30 | over 30 | over 30 | 9.42 |
| electrons | 600 | 29.7 | over 30 | over 30 | over 30 | 6.13 |
| electrons | 900 | over 30 | over 30 | over 30 | over 30 | 4.55 |

### The undoped crystal

A band holds carriers as N = 2(m kT/2πħ²)^(3/2) levels at its edge would, with m the density-of-states mass above. Heat then excites nᵢ = √(N_c N_v) exp(−E_g/2kT) of each kind. The gap is 1.028 eV, as these bands have it, and is kept at its value for atoms at rest.

| T (K) | N_c (per cm³) | N_v (per cm³) | E_g/2kT | nᵢ (per cm³) | Fermi level above the valence top (eV) |
| --- | --- | --- | --- | --- | --- |
| 300 | 7.26×10²⁰ | 7.41×10²⁰ | 19.88 | 1.70×10¹² | 0.514 |
| 600 | 1.08×10²¹ | 1.28×10²¹ | 9.94 | 5.66×10¹⁶ | 0.518 |
| 900 | 1.27×10²¹ | 1.70×10²¹ | 6.63 | 1.94×10¹⁸ | 0.525 |

### Limits

A mass's error bar is its largest change when a tenth of the k-points is left out of the fit. That covers the sampling alone, and not the functional or the model. Spin–orbit coupling is left out of S7, though heavy elements make up much of a band edge in the run that relaxed the cell, so that side's mass is uncertain. Any open shell's filling is the one in which the run settled, and wasn't compared with others. No Boltzmann mobility is given. Moments that heat has disordered would scatter the carriers and change their bands, which this calculation leaves out. Whether the crystal can be doped is a question for its defects.

## Thermoelectric transport in Be3V3Cu2IO12 (S7)

The bands are VASP's, in r²SCAN, with a Hubbard U where the polymorph has one.

The values are those of state S7, which stands for the polymorph. The bands, and any rates of scattering, are those of the calculation of the carriers.

### From the bands alone

The Seebeck coefficient S is the mean entropy that a carrier takes with it, over its charge. It depends on how the time between collisions changes with energy, and not on its size, so with few carriers, all of one kind, the bands nearly settle it. Rigid bands are filled to each doping. Two simple models show how much it hangs on the scattering: one time for all carriers, and a rate in proportion to the density of states, as sound waves give. σ/τ is the conductivity for each second of that one time. A mean S is tr(σS)/tr σ, in which each direction counts by its conductivity, so off-diagonal terms can put it outside the three entries shown. The second model's rate can turn the sign of S, which is that model's doing and no prediction. Where heat excites about as many carriers as the doping gives, electrons and holes cancel in S, which then hangs on the gap and on the ratio of their times.

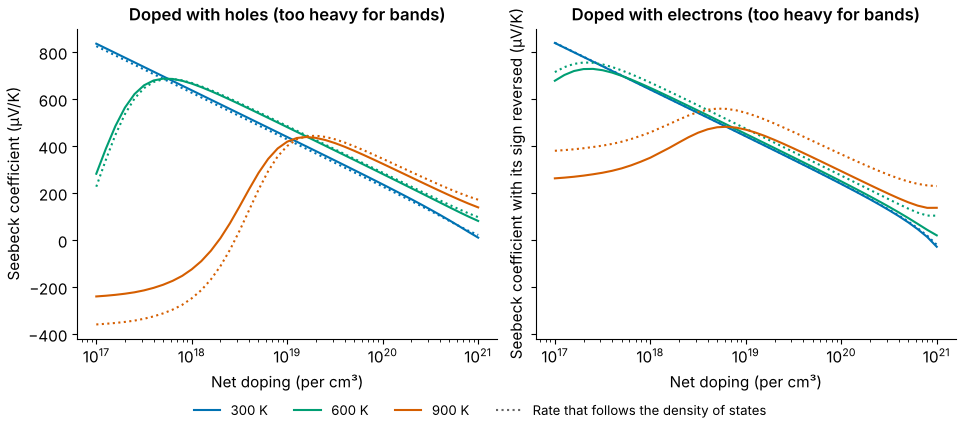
The Seebeck coefficient of Be3V3Cu2IO12 (S7) from its bands alone, for grains side by side. Solid lines give every carrier the same time between collisions, and dotted ones a rate of scattering in proportion to the density of states. Where the carriers are too heavy for bands, the values are only formal.

With holes, which are too heavy for band transport, so that these are formal values, BoltzTraP2's sums give the following, with S in μV/K:

| T (K) | Net doping per cm³ | Fermi level into the band (eV) | S xx | S yy | S zz | Mean S | Mean S in the second model | σ/τ (S/(m s)) |
| --- | --- | --- | --- | --- | --- | --- | --- | --- |
| 300 | 10¹⁷ | −0.230 | +834 | +837 | +839 | +836 | +826 | 3.11×10¹³ |
| 300 | 3×10¹⁷ | −0.202 | +740 | +742 | +745 | +741 | +731 | 9.33×10¹³ |
| 300 | 10¹⁸ | −0.171 | +636 | +639 | +641 | +638 | +627 | 3.11×10¹⁴ |
| 300 | 3×10¹⁸ | −0.142 | +541 | +544 | +546 | +543 | +532 | 9.31×10¹⁴ |
| 300 | 10¹⁹ | −0.111 | +437 | +440 | +442 | +439 | +429 | 3.09×10¹⁵ |
| 300 | 3×10¹⁹ | −0.082 | +342 | +344 | +347 | +344 | +333 | 9.13×10¹⁵ |
| 300 | 10²⁰ | −0.050 | +236 | +238 | +241 | +237 | +228 | 2.89×10¹⁶ |
| 300 | 3×10²⁰ | −0.018 | +135 | +136 | +140 | +135 | +129 | 7.40×10¹⁶ |
| 300 | 10²¹ | +0.029 | +21 | +7 | +8 | +11 | +22 | 1.28×10¹⁷ |
| 600 | 10¹⁷ | −0.477 | −155 | +783 | +416 | +283 | +227 | 2.74×10¹³ |
| 600 | 3×10¹⁷ | −0.430 | +478 | +762 | +688 | +653 | +640 | 4.99×10¹³ |
| 600 | 10¹⁸ | −0.370 | +657 | +672 | +668 | +666 | +669 | 1.51×10¹⁴ |
| 600 | 3×10¹⁸ | −0.313 | +594 | +578 | +582 | +583 | +588 | 4.48×10¹⁴ |
| 600 | 10¹⁹ | −0.251 | +494 | +475 | +479 | +481 | +485 | 1.49×10¹⁵ |
| 600 | 3×10¹⁹ | −0.193 | +400 | +380 | +384 | +386 | +391 | 4.42×10¹⁵ |
| 600 | 10²⁰ | −0.129 | +296 | +275 | +279 | +282 | +287 | 1.42×10¹⁶ |
| 600 | 3×10²⁰ | −0.067 | +202 | +177 | +182 | +185 | +193 | 3.86×10¹⁶ |
| 600 | 10²¹ | +0.015 | +111 | +66 | +75 | +82 | +98 | 9.01×10¹⁶ |
| 900 | 10¹⁷ | −0.523 | −388 | +162 | −307 | −240 | −359 | 6.85×10¹⁴ |
| 900 | 3×10¹⁷ | −0.519 | −374 | +190 | −280 | −216 | −337 | 6.71×10¹⁴ |
| 900 | 10¹⁸ | −0.506 | −315 | +277 | −175 | −124 | −247 | 6.41×10¹⁴ |
| 900 | 3×10¹⁸ | −0.470 | −99 | +421 | +104 | +127 | +21 | 6.52×10¹⁴ |
| 900 | 10¹⁹ | −0.395 | +344 | +474 | +423 | +419 | +401 | 1.17×10¹⁵ |
| 900 | 3×10¹⁹ | −0.312 | +434 | +405 | +425 | +416 | +432 | 3.15×10¹⁵ |
| 900 | 10²⁰ | −0.217 | +359 | +305 | +334 | +325 | +346 | 1.01×10¹⁶ |
| 900 | 3×10²⁰ | −0.126 | +271 | +209 | +244 | +233 | +257 | 2.84×10¹⁶ |
| 900 | 10²¹ | −0.010 | +186 | +104 | +159 | +139 | +172 | 7.65×10¹⁶ |

With four different tenths of the k-points left out of the fit, the mean S at 300 K and 10¹⁹ holes per cm³ is +438.9, +438.9, +438.9 and +438.9.

With electrons, which are too heavy for band transport, so that these are formal values, BoltzTraP2's sums give the following, with S in μV/K:

| T (K) | Net doping per cm³ | Fermi level into the band (eV) | S xx | S yy | S zz | Mean S | Mean S in the second model | σ/τ (S/(m s)) |
| --- | --- | --- | --- | --- | --- | --- | --- | --- |
| 300 | 10¹⁷ | −0.230 | −840 | −817 | −839 | −839 | −840 | 6.32×10¹³ |
| 300 | 3×10¹⁷ | −0.201 | −745 | −723 | −745 | −744 | −745 | 1.90×10¹⁴ |
| 300 | 10¹⁸ | −0.170 | −641 | −619 | −641 | −641 | −642 | 6.32×10¹⁴ |
| 300 | 3×10¹⁸ | −0.142 | −547 | −524 | −546 | −546 | −547 | 1.89×10¹⁵ |
| 300 | 10¹⁹ | −0.111 | −443 | −420 | −442 | −442 | −443 | 6.29×10¹⁵ |
| 300 | 3×10¹⁹ | −0.082 | −347 | −325 | −347 | −346 | −347 | 1.87×10¹⁶ |
| 300 | 10²⁰ | −0.049 | −240 | −218 | −240 | −239 | −240 | 5.98×10¹⁶ |
| 300 | 3×10²⁰ | −0.016 | −134 | −113 | −137 | −133 | −136 | 1.59×10¹⁷ |
| 300 | 10²¹ | +0.036 | +28 | +37 | +16 | +28 | +20 | 2.70×10¹⁷ |
| 600 | 10¹⁷ | −0.468 | −764 | +128 | −631 | −678 | −715 | 4.61×10¹³ |
| 600 | 3×10¹⁷ | −0.422 | −735 | −539 | −738 | −725 | −750 | 1.06×10¹⁴ |
| 600 | 10¹⁸ | −0.361 | −643 | −739 | −676 | −648 | −670 | 3.39×10¹⁴ |
| 600 | 3×10¹⁸ | −0.304 | −550 | −679 | −586 | −556 | −578 | 1.01×10¹⁵ |
| 600 | 10¹⁹ | −0.242 | −446 | −580 | −483 | −452 | −474 | 3.35×10¹⁵ |
| 600 | 3×10¹⁹ | −0.184 | −350 | −487 | −388 | −357 | −379 | 9.95×10¹⁵ |
| 600 | 10²⁰ | −0.120 | −243 | −391 | −284 | −250 | −275 | 3.19×10¹⁶ |
| 600 | 3×10²⁰ | −0.056 | −138 | −321 | −189 | −147 | −178 | 8.45×10¹⁶ |
| 600 | 10²¹ | +0.043 | +14 | −347 | −126 | −20 | −104 | 1.54×10¹⁷ |
| 900 | 10¹⁷ | −0.501 | −401 | +132 | −334 | −263 | −380 | 6.99×10¹⁴ |
| 900 | 3×10¹⁷ | −0.497 | −413 | +101 | −360 | −285 | −401 | 7.15×10¹⁴ |
| 900 | 10¹⁸ | −0.483 | −444 | −11 | −437 | −351 | −459 | 7.87×10¹⁴ |
| 900 | 3×10¹⁸ | −0.447 | −480 | −307 | −562 | −454 | −543 | 1.09×10¹⁵ |
| 900 | 10¹⁹ | −0.372 | −445 | −624 | −596 | −470 | −542 | 2.63×10¹⁵ |
| 900 | 3×10¹⁹ | −0.289 | −360 | −623 | −525 | −395 | −464 | 7.49×10¹⁵ |
| 900 | 10²⁰ | −0.192 | −255 | −533 | −429 | −293 | −365 | 2.41×10¹⁶ |
| 900 | 3×10²⁰ | −0.097 | −153 | −445 | −350 | −201 | −281 | 6.60×10¹⁶ |
| 900 | 10²¹ | +0.045 | −32 | −334 | −314 | −138 | −230 | 1.64×10¹⁷ |

With four different tenths of the k-points left out of the fit, the mean S at 300 K and 10¹⁹ electrons per cm³ is −441.7, −441.7, −441.7 and −441.7.

### Limits

The error bar on a Seebeck coefficient from the bands alone is its largest change when a tenth of the k-points is left out of the fit. That covers the sampling alone, and not the functional or the model. Spin–orbit coupling is left out of S7, though heavy elements make up much of a band edge in the run that relaxed the cell, so that side's mass is uncertain. U − J is 3.4 eV on Cu d, as fixed by matching HSE06's moment in this compound. The moments were started parallel, as in the lowest of the calculated orders that fit this cell, and the cell ended with 4.0 μB. That state is kept at every temperature. That parts the two spins' edges by 99 meV for holes and over 1.2 eV for electrons. Once heat disorders the moments both spins would count alike, which can double a band's effective density of states and add up to (k/e) ln 2 to the size of its Seebeck coefficient. Any open shell's filling is the one in which the run settled, and wasn't compared with others. No power factor is given. Moments that heat has disordered would scatter the carriers and change their bands, which this calculation leaves out. The holes are so heavy that they may hop, and the Seebeck coefficient of a band then doesn't apply. The electrons are so heavy that they may hop, and the Seebeck coefficient of a band then doesn't apply. The bands are taken as rigid, and as they are at 0 K. Whether the crystal can be doped so far, or survives these temperatures, isn't decided here.
